# Simulated properties of Rb3SrCaCdCl9, polymorph S1114

The nominal charges in Rb3SrCaCdCl9 are Rb +1, Sr +2, Ca +2, Cd +2 and Cl -1. A structure search gave the polymorphs and their orderings their names. “The learned potential” is the interatomic potential of that search. These logs supplement a report on the compound, whose other calculations supply the inputs that aren't derived here.

S1114, an ordered state, as relaxed in r²SCAN+rVV10 with no U, in fractional coordinates:
P1; a 10.537, b 10.604, c 17.662, α 72.6, β 72.9, γ 89.9
Rb 0.083 0.503 0.998
Rb 0.995 0.959 0.998
Rb 0.173 0.179 0.649
Rb 0.493 0.001 0.998
Rb 0.286 0.815 0.360
Rb 0.340 0.331 0.343
Rb 0.512 0.508 0.992
Rb 0.865 0.340 0.330
Rb 0.714 0.181 0.645
Rb 0.648 0.665 0.661
Rb 0.824 0.819 0.355
Rb 0.133 0.660 0.675
Sr 0.335 0.843 0.826
Sr 0.665 0.663 0.169
Sr 0.668 0.165 0.170
Sr 0.170 0.161 0.170
Ca 0.498 0.497 0.502
Ca 0.332 0.337 0.828
Ca 0.832 0.840 0.828
Ca 0.831 0.334 0.830
Cd 0.168 0.669 0.171
Cd 0.500 0.000 0.500
Cd 0.998 0.998 0.503
Cd 0.000 0.500 0.500
Cl 0.283 0.752 0.004
Cl 0.294 0.254 0.995
Cl 0.376 0.457 0.664
Cl 0.377 0.880 0.654
Cl 0.260 0.024 0.475
Cl 0.062 0.768 0.856
Cl 0.387 0.578 0.838
Cl 0.893 0.087 0.830
Cl 0.785 0.595 0.814
Cl 0.260 0.097 0.827
Cl 0.601 0.916 0.805
Cl 0.392 0.718 0.193
Cl 0.620 0.120 0.346
Cl 0.616 0.534 0.341
Cl 0.710 0.769 0.994
Cl 0.703 0.242 0.994
Cl 0.594 0.297 0.802
Cl 0.406 0.067 0.196
Cl 0.747 0.909 0.177
Cl 0.218 0.424 0.178
Cl 0.104 0.907 0.163
Cl 0.579 0.416 0.164
Cl 0.928 0.255 0.152
Cl 0.737 0.973 0.529
Cl 0.952 0.404 0.660
Cl 0.960 0.937 0.661
Cl 0.038 0.060 0.345
Cl 0.049 0.597 0.338
Cl 0.941 0.619 0.148
Cl 0.744 0.500 0.522
Cl 0.001 0.256 0.487
Cl 0.506 0.766 0.473
Cl 0.492 0.229 0.533
Cl 0.997 0.741 0.515
Cl 0.255 0.497 0.480
Cl 0.070 0.387 0.850
Rb has 7 to 10 Cl at 3.18–3.90 Å (uncounted ones from 4.00); Sr has 6 Cl at 2.79–2.89 Å; Ca has 6 Cl at 2.66–2.75 Å; Cd has 6 Cl at 2.55–2.72 Å.
By those neighbours, the Rb polyhedra share corners, edges and faces with one another and form a three-dimensional network; the Sr polyhedra share corners with one another and form isolated groups and sheets; the Ca polyhedra share corners with one another and form sheets; the Cd polyhedra share corners with one another and form sheets. All the bonds between cations and anions together form a three-dimensional network.

A calculation below may use another cell or other axes, or relax the structure again.

## Thermal expansion and heat capacity of polymorph S1114

The phonons here are calculated in the learned interatomic potential that was used for the structure search.

A harmonic crystal doesn't expand. A real one does because its frequencies change with strain, so that straining it can lower the phonons' free energy at the cost of some elastic energy. Two routes are taken. The first expands to first order about the static structure, which gives every direction. The second finds the least of the free energy over several volumes, which also gives the bulk modulus against temperature, but it keeps the static shape of the cell at each volume. Neither includes the change of frequency that the phonons' own amplitudes bring.

### Polymorph S1114

The structure (P1, 60 atoms) was taken from DFT and relaxed again in the learned potential, since phonons need a structure at rest in the forces that are used. Its volume went from 29.866 to 29.582 Å³ per atom, a change of −1.0%, and the furthest that an atom moved within the cell was 0.058 Å. The conventional cell is then a = 10.505, b = 10.578 and c = 17.585 Å, with α = 72.6°, β = 73.0° and γ = 89.9°.

The force constants come from moving each of the 60 atoms of the primitive cell by ±0.02 Å along three axes, in a supercell of 300 atoms whose shortest repeat is 23.0 Å. On a mesh of 8×8×4 wave vectors, which avoids Γ, the frequencies reach 9.27 THz and average 3.68 THz. The lowest is 0.14 THz, so none is imaginary.

The mesh's modes are spread as follows, per atom of the crystal. Each mode is divided among the elements by their shares of its kinetic energy.

| Frequency (THz) | All | Cl | Ca | Rb | Sr | Cd |
| --- | --- | --- | --- | --- | --- | --- |
| 0.00 to 0.31 | 0.0016 | 0.0006 | 0.0001 | 0.0005 | 0.0002 | 0.0002 |
| 0.31 to 0.62 | 0.0387 | 0.0162 | 0.0007 | 0.0178 | 0.0019 | 0.0022 |
| 0.62 to 0.93 | 0.1146 | 0.0446 | 0.0016 | 0.0579 | 0.0050 | 0.0055 |
| 0.93 to 1.24 | 0.1743 | 0.0585 | 0.0020 | 0.0995 | 0.0069 | 0.0075 |
| 1.24 to 1.55 | 0.2029 | 0.0702 | 0.0023 | 0.1100 | 0.0092 | 0.0110 |
| 1.55 to 1.85 | 0.1932 | 0.0780 | 0.0029 | 0.0846 | 0.0106 | 0.0171 |
| 1.85 to 2.16 | 0.1734 | 0.0845 | 0.0038 | 0.0546 | 0.0111 | 0.0195 |
| 2.16 to 2.47 | 0.1783 | 0.1034 | 0.0048 | 0.0398 | 0.0111 | 0.0192 |
| 2.47 to 2.78 | 0.1753 | 0.1081 | 0.0042 | 0.0327 | 0.0118 | 0.0184 |
| 2.78 to 3.09 | 0.2026 | 0.1336 | 0.0051 | 0.0331 | 0.0129 | 0.0178 |
| 3.09 to 3.40 | 0.2036 | 0.1422 | 0.0054 | 0.0257 | 0.0141 | 0.0161 |
| 3.40 to 3.71 | 0.1729 | 0.1285 | 0.0060 | 0.0166 | 0.0116 | 0.0102 |
| 3.71 to 4.02 | 0.1488 | 0.1118 | 0.0049 | 0.0108 | 0.0091 | 0.0123 |
| 4.02 to 4.33 | 0.1228 | 0.0942 | 0.0039 | 0.0081 | 0.0077 | 0.0088 |
| 4.33 to 4.64 | 0.0792 | 0.0553 | 0.0047 | 0.0044 | 0.0083 | 0.0065 |
| 4.64 to 4.94 | 0.0599 | 0.0379 | 0.0068 | 0.0012 | 0.0089 | 0.0052 |
| 4.94 to 5.25 | 0.0469 | 0.0309 | 0.0077 | 0.0005 | 0.0049 | 0.0028 |
| 5.25 to 5.56 | 0.0577 | 0.0342 | 0.0121 | 0.0004 | 0.0086 | 0.0023 |
| 5.56 to 5.87 | 0.0720 | 0.0459 | 0.0108 | 0.0004 | 0.0120 | 0.0030 |
| 5.87 to 6.18 | 0.0559 | 0.0432 | 0.0061 | 0.0002 | 0.0047 | 0.0017 |
| 6.18 to 6.49 | 0.0582 | 0.0369 | 0.0128 | 0.0002 | 0.0069 | 0.0015 |
| 6.49 to 6.80 | 0.0220 | 0.0164 | 0.0041 | 0.0000 | 0.0004 | 0.0010 |
| 6.80 to 7.11 | 0.0703 | 0.0502 | 0.0138 | 0.0001 | 0.0032 | 0.0029 |
| 7.11 to 7.42 | 0.0652 | 0.0472 | 0.0126 | 0.0001 | 0.0040 | 0.0014 |
| 7.42 to 7.73 | 0.0764 | 0.0554 | 0.0121 | 0.0001 | 0.0066 | 0.0023 |
| 7.73 to 8.03 | 0.0417 | 0.0332 | 0.0051 | 0.0001 | 0.0024 | 0.0008 |
| 8.03 to 8.34 | 0.0786 | 0.0626 | 0.0107 | 0.0002 | 0.0038 | 0.0013 |
| 8.34 to 8.65 | 0.0701 | 0.0503 | 0.0168 | 0.0002 | 0.0018 | 0.0009 |
| 8.65 to 8.96 | 0.0203 | 0.0133 | 0.0065 | 0.0001 | 0.0002 | 0.0002 |
| 8.96 to 9.27 | 0.0227 | 0.0127 | 0.0095 | 0.0001 | 0.0003 | 0.0001 |

#### Heat capacity and entropy

With x = hν/kT, a mode adds k·x²eˣ/(eˣ − 1)² to the heat capacity, k[x/(eˣ − 1) − ln(1 − e⁻ˣ)] to the entropy, and hν/2 + kT ln(1 − e⁻ˣ) to the free energy. These are averaged over the mesh, and given per atom. The mean square frequency is 18.57 THz², which corresponds to a Debye temperature of (h/k)·√(5⟨ν²⟩/3) = 267 K.

| T (K) | Free energy (meV) | Energy (meV) | Entropy (k) | Cv (k) | Cv (J/(g K)) |
| --- | --- | --- | --- | --- | --- |
| 0 | 22.82 | 22.82 | 0.0000 | 0.0000 | 0.0000 |
| 30 | 22.43 | 23.64 | 0.4687 | 0.8276 | 0.1266 |
| 40 | 21.90 | 24.50 | 0.7541 | 1.1637 | 0.1780 |
| 50 | 21.12 | 25.63 | 1.0451 | 1.4460 | 0.2211 |
| 75 | 18.12 | 29.33 | 1.7358 | 1.9553 | 0.2990 |
| 100 | 13.70 | 33.92 | 2.3454 | 2.2732 | 0.3476 |
| 125 | 8.07 | 39.05 | 2.8760 | 2.4755 | 0.3786 |
| 150 | 1.36 | 44.53 | 3.3399 | 2.6081 | 0.3988 |
| 200 | −14.76 | 56.14 | 4.1138 | 2.7614 | 0.4223 |
| 250 | −33.88 | 68.22 | 4.7394 | 2.8412 | 0.4345 |
| 300 | −55.46 | 80.57 | 5.2618 | 2.8872 | 0.4415 |
| 350 | −79.11 | 93.08 | 5.7092 | 2.9160 | 0.4459 |
| 400 | −104.57 | 105.69 | 6.0999 | 2.9351 | 0.4488 |
| 450 | −131.62 | 118.37 | 6.4465 | 2.9484 | 0.4509 |
| 500 | −160.07 | 131.09 | 6.7576 | 2.9580 | 0.4523 |
| 600 | −220.70 | 156.64 | 7.2982 | 2.9707 | 0.4543 |
| 700 | −285.62 | 182.28 | 7.7567 | 2.9784 | 0.4555 |
| 800 | −354.22 | 207.96 | 8.1548 | 2.9834 | 0.4562 |
| 900 | −426.03 | 233.69 | 8.5064 | 2.9869 | 0.4568 |
| 1000 | −500.72 | 259.44 | 8.8212 | 2.9894 | 0.4571 |

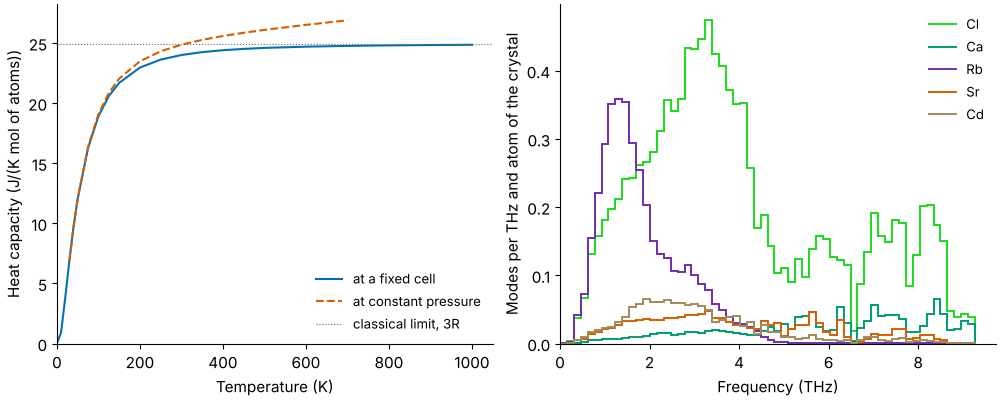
The lattice's heat capacity in S1114 (left), and the density of the phonons from which it comes, divided among the elements by their shares of each mode's kinetic energy (right). The curve at constant pressure ends before the strain from warming passes 1.7% in the mean or 3% in one direction.

#### Stiffness

The cell was strained by ±0.6% in each of the six Voigt directions, with shears as engineering strains, and its atoms were relaxed each time. x, y and z are the Cartesian axes in which the conventional cell's unit vectors are a = (1.000, 0.000, −0.001), b = (0.001, 1.000, 0.000), c = (0.294, 0.299, 0.908). Stresses are in GPa, and positive in tension.

| Strain | xx | yy | zz | yz | xz | xy | Energy (meV/atom) | Largest shift (Å) |
| --- | --- | --- | --- | --- | --- | --- | --- | --- |
| +xx | 0.273 | 0.123 | 0.099 | −0.001 | −0.006 | 0.002 | 0.154 | 0.045 |
| −xx | −0.282 | −0.131 | −0.100 | 0.000 | 0.007 | −0.003 | 0.155 | 0.046 |
| +yy | 0.124 | 0.259 | 0.131 | −0.002 | 0.011 | 0.002 | 0.145 | 0.058 |
| −yy | −0.130 | −0.273 | −0.128 | 0.002 | −0.012 | −0.002 | 0.153 | 0.046 |
| +zz | 0.097 | 0.125 | 0.295 | 0.000 | −0.008 | 0.000 | 0.167 | 0.035 |
| −zz | −0.101 | −0.134 | −0.299 | 0.000 | 0.010 | 0.000 | 0.165 | 0.045 |
| +yz | −0.001 | −0.002 | 0.000 | 0.065 | 0.001 | −0.001 | 0.038 | 0.021 |
| −yz | 0.001 | 0.001 | 0.000 | −0.064 | −0.001 | 0.001 | 0.038 | 0.023 |
| +xz | −0.006 | 0.010 | −0.008 | 0.001 | 0.053 | 0.000 | 0.032 | 0.017 |
| −xz | 0.007 | −0.012 | 0.009 | −0.001 | −0.052 | 0.000 | 0.031 | 0.019 |
| +xy | 0.003 | 0.002 | 0.000 | −0.001 | 0.000 | 0.059 | 0.035 | 0.010 |
| −xy | −0.003 | −0.002 | 0.000 | 0.001 | 0.000 | −0.059 | 0.035 | 0.010 |

Each column of the stiffness is the difference between two such stresses over 0.012. So C₁₁ = (0.273 − (−0.282))/0.012 = 46.2 GPa. Making the matrix symmetric and giving it the relaxed structure's symmetry changes no entry by more than 0.1 GPa.

| C (GPa) | xx | yy | zz | yz | xz | xy |
| --- | --- | --- | --- | --- | --- | --- |
| xx | 46.2 | 21.1 | 16.5 | −0.1 | −1.1 | 0.4 |
| yy | 21.1 | 44.4 | 21.6 | −0.3 | 1.9 | 0.3 |
| zz | 16.5 | 21.6 | 49.5 | 0.0 | −1.4 | 0.0 |
| yz | −0.1 | −0.3 | 0.0 | 10.8 | 0.2 | −0.2 |
| xz | −1.1 | 1.9 | −1.4 | 0.2 | 8.8 | 0.0 |
| xy | 0.4 | 0.3 | 0.0 | −0.2 | 0.0 | 9.9 |

Its least eigenvalue is 8.3 GPa, so it resists every strain. Its inverse is the compliance S, and one over the sum of S's upper left nine entries is the static bulk modulus under even pressure, 28.7 GPa.

#### Grüneisen parameters

The force constants were calculated again in each of the twelve strained cells. A mode with eigenvector e and angular frequency ω then has γᵢ = −⟨e|∂D/∂εᵢ|e⟩/(2ω²) = −∂ln ω/∂εᵢ, where D is the dynamical matrix, and its volume parameter is the mean of γ along x, y and z. The optical modes at Γ are these. Modes within 0.005 THz share their mean. No separate long-range electric term is added to the phonons, so the splitting of longitudinal from transverse optical modes is missing at Γ and rough near it.

| Mode | THz | Mostly | γ xx | γ yy | γ zz | γ volume |
| --- | --- | --- | --- | --- | --- | --- |
| 4 | 0.47 | Rb 52% | −15.55 | 19.90 | −7.44 | −1.03 |
| 5 | 0.56 | Cl 58% | −6.46 | 6.15 | −10.49 | −3.60 |
| 6 | 0.72 | Rb 58% | 0.43 | 3.92 | −1.57 | 0.93 |
| 7 | 0.76 | Rb 46% | 1.23 | 1.13 | −0.56 | 0.60 |
| 8 | 0.79 | Cl 57% | −0.70 | 3.12 | −3.12 | −0.23 |
| 9 | 0.81 | Rb 58% | 2.30 | 6.31 | −2.43 | 2.06 |
| 10 | 0.91 | Rb 59% | 2.00 | 1.26 | 0.02 | 1.09 |
| 11 | 0.93 | Rb 52% | 1.62 | −1.09 | 1.97 | 0.83 |
| 12 | 0.97 | Rb 65% | 2.22 | 1.42 | 3.23 | 2.29 |
| 13 | 0.99 | Rb 57% | 3.01 | −1.30 | 1.81 | 1.18 |
| 14 | 1.06 | Rb 52% | 3.73 | −0.26 | 1.48 | 1.65 |
| 15 | 1.08 | Rb 58% | 1.15 | −0.42 | 1.76 | 0.83 |
| 16 | 1.12 | Rb 65% | 2.19 | 0.00 | 3.21 | 1.80 |
| 17 | 1.14 | Rb 61% | 1.02 | 1.23 | 2.13 | 1.46 |
| 18 | 1.17 | Rb 64% | 1.88 | 2.01 | 0.34 | 1.41 |
| 19 | 1.18 | Rb 61% | 0.32 | 3.81 | 1.11 | 1.75 |
| 20 | 1.22 | Rb 57% | 1.28 | 2.81 | 0.65 | 1.58 |
| 21 | 1.24 | Rb 64% | 0.54 | 3.29 | 1.61 | 1.81 |
| 22 | 1.29 | Cl 46% | 2.27 | 0.38 | 1.55 | 1.40 |
| 23 | 1.32 | Rb 55% | 1.09 | 1.29 | 1.03 | 1.14 |
| 24 | 1.34 | Rb 61% | 1.17 | 1.99 | 2.93 | 2.03 |
| 25 | 1.37 | Rb 47% | 1.82 | 0.38 | 2.49 | 1.57 |
| 26 | 1.38 | Rb 53% | 0.82 | 3.07 | 2.29 | 2.06 |
| 27 | 1.42 | Rb 61% | 0.99 | 2.91 | 0.78 | 1.56 |
| 28 | 1.45 | Cl 32% | 1.18 | −0.03 | 0.90 | 0.68 |
| 29 | 1.47 | Rb 49% | −0.18 | 4.05 | 0.60 | 1.49 |
| 30 | 1.48 | Rb 52% | 1.25 | 1.68 | 1.47 | 1.47 |
| 31 | 1.51 | Rb 36% | 2.27 | 1.25 | 0.70 | 1.41 |
| 32 | 1.56 | Rb 50% | 1.74 | 1.88 | 1.21 | 1.61 |
| 33 | 1.57 | Cl 41% | 1.74 | 1.88 | 1.21 | 1.61 |
| 34 | 1.58 | Rb 47% | 2.38 | 2.31 | 0.82 | 1.84 |
| 35 | 1.60 | Rb 48% | 1.39 | 1.39 | 1.43 | 1.41 |
| 36 | 1.64 | Rb 48% | 1.30 | 1.52 | 1.14 | 1.32 |
| 37 | 1.68 | Rb 55% | 1.20 | 2.21 | 1.21 | 1.54 |
| 38 | 1.68 | Rb 48% | 1.20 | 2.21 | 1.21 | 1.54 |
| 39 | 1.69 | Cl 31% | 0.97 | 1.48 | 0.95 | 1.14 |
| 40 | 1.72 | Rb 44% | 1.36 | 1.62 | 2.15 | 1.71 |
| 41 | 1.74 | Rb 55% | 1.56 | 2.48 | 2.08 | 2.04 |
| 42 | 1.78 | Cl 41% | 1.43 | 0.76 | 2.29 | 1.49 |
| 43 | 1.80 | Cl 42% | 1.27 | 1.51 | 0.91 | 1.23 |
| 44 | 1.82 | Cl 45% | 1.30 | 1.33 | 1.76 | 1.46 |
| 45 | 1.86 | Rb 56% | 1.10 | 2.67 | 1.08 | 1.61 |
| 46 | 1.89 | Rb 45% | 1.63 | 0.75 | 1.60 | 1.32 |
| 47 | 1.90 | Cl 44% | 2.15 | 1.16 | 2.12 | 1.81 |
| 48 | 1.92 | Rb 34% | 0.62 | 1.01 | 1.92 | 1.18 |
| 49 | 1.98 | Rb 39% | 1.26 | 1.37 | 1.36 | 1.33 |
| 50 | 2.00 | Cl 43% | 2.46 | 0.58 | 1.28 | 1.44 |
| 51 | 2.01 | Cl 42% | 1.72 | 1.31 | 0.99 | 1.34 |
| 52 | 2.05 | Cl 53% | 2.33 | 2.44 | 1.48 | 2.08 |
| 53 | 2.06 | Cl 42% | 1.16 | 0.94 | 1.38 | 1.16 |
| 54 | 2.08 | Cl 45% | 1.24 | 2.00 | 1.30 | 1.52 |
| 55 | 2.10 | Cl 49% | 1.47 | 1.32 | 1.74 | 1.51 |
| 56 | 2.12 | Cl 50% | 1.64 | 2.23 | 1.16 | 1.68 |
| 57 | 2.16 | Cl 64% | 2.48 | 0.20 | 3.96 | 2.21 |
| 58 | 2.19 | Cl 55% | 2.14 | 2.07 | 0.86 | 1.69 |
| 59 | 2.21 | Cl 62% | 1.05 | 1.34 | 0.45 | 0.95 |
| 60 | 2.23 | Cl 49% | 1.84 | 2.10 | 1.60 | 1.85 |
| 61 | 2.29 | Cl 54% | 1.93 | 1.49 | 1.70 | 1.71 |
| 62 | 2.31 | Cl 50% | 1.58 | 2.00 | 2.33 | 1.97 |
| 63 | 2.32 | Cl 65% | 1.42 | 1.55 | 2.14 | 1.70 |
| 64 | 2.36 | Cl 66% | 1.72 | 2.36 | 0.58 | 1.55 |
| 65 | 2.38 | Cl 66% | 1.85 | 2.15 | 1.37 | 1.79 |
| 66 | 2.42 | Cl 65% | 2.55 | 1.71 | 2.26 | 2.18 |
| 67 | 2.47 | Cl 68% | 2.20 | 1.87 | 1.99 | 2.02 |
| 68 | 2.50 | Cl 50% | 1.66 | 2.07 | 2.66 | 2.13 |
| 69 | 2.52 | Cl 74% | 2.45 | 2.75 | 1.05 | 2.08 |
| 70 | 2.57 | Cl 65% | 1.63 | 2.22 | 1.24 | 1.69 |
| 71 | 2.61 | Cl 67% | 1.99 | 1.47 | 2.37 | 1.94 |
| 72 | 2.65 | Cl 67% | 1.63 | 1.17 | 1.70 | 1.50 |
| 73 | 2.68 | Cl 63% | 2.00 | 1.80 | 1.83 | 1.88 |
| 74 | 2.71 | Cl 71% | 2.65 | 0.61 | 2.64 | 1.97 |
| 75 | 2.72 | Cl 73% | 1.53 | 1.05 | 2.03 | 1.54 |
| 76 | 2.73 | Cl 69% | 1.63 | 1.51 | 1.46 | 1.53 |
| 77 | 2.77 | Cl 74% | 2.62 | 1.12 | 2.30 | 2.01 |
| 78 | 2.86 | Cl 61% | 1.96 | 1.86 | 2.49 | 2.10 |
| 79 | 2.87 | Cl 63% | 2.20 | 0.81 | 2.02 | 1.68 |
| 80 | 2.89 | Cl 68% | 2.34 | 1.19 | 2.23 | 1.92 |
| 81 | 2.92 | Cl 73% | 2.24 | 0.96 | 2.77 | 1.99 |
| 82 | 2.93 | Cl 69% | 2.81 | 1.65 | 2.48 | 2.31 |
| 83 | 2.95 | Cl 74% | 1.80 | 1.83 | 2.75 | 2.13 |
| 84 | 2.98 | Cl 76% | 1.26 | 1.68 | 1.88 | 1.60 |
| 85 | 2.99 | Cl 76% | 1.82 | 1.81 | 2.42 | 2.02 |
| 86 | 3.01 | Cl 66% | 1.62 | 1.46 | 1.68 | 1.59 |
| 87 | 3.07 | Cl 73% | 2.10 | 1.60 | 2.61 | 2.11 |
| 88 | 3.07 | Cl 76% | 2.15 | 1.10 | 2.81 | 2.02 |
| 89 | 3.08 | Cl 81% | 2.52 | 0.79 | 2.87 | 2.06 |
| 90 | 3.11 | Cl 76% | 1.87 | 1.10 | 2.36 | 1.78 |
| 91 | 3.14 | Cl 79% | 2.56 | 0.97 | 2.72 | 2.08 |
| 92 | 3.15 | Cl 78% | 1.97 | 0.63 | 2.67 | 1.76 |
| 93 | 3.15 | Cl 76% | 2.23 | 1.45 | 1.83 | 1.83 |
| 94 | 3.20 | Cl 78% | 1.71 | 1.53 | 2.25 | 1.83 |
| 95 | 3.21 | Cl 68% | 2.00 | 1.46 | 2.57 | 2.01 |
| 96 | 3.25 | Cl 76% | 2.74 | 1.36 | 2.76 | 2.28 |
| 97 | 3.27 | Cl 75% | 2.66 | 1.68 | 3.21 | 2.52 |
| 98 | 3.29 | Cl 76% | 2.41 | 1.14 | 2.96 | 2.17 |
| 99 | 3.31 | Cl 71% | 2.29 | 0.93 | 1.99 | 1.74 |
| 100 | 3.36 | Cl 79% | 2.67 | 0.36 | 3.20 | 2.08 |
| 101 | 3.38 | Cl 79% | 1.74 | 1.63 | 3.58 | 2.32 |
| 102 | 3.41 | Cl 79% | 2.14 | 1.53 | 2.16 | 1.95 |
| 103 | 3.41 | Cl 77% | 2.09 | 1.91 | 2.03 | 2.01 |
| 104 | 3.46 | Cl 78% | 1.99 | 1.26 | 2.82 | 2.02 |
| 105 | 3.48 | Cl 70% | 1.56 | 0.84 | 2.75 | 1.71 |
| 106 | 3.50 | Cl 78% | 2.28 | 0.95 | 2.77 | 2.00 |
| 107 | 3.52 | Cl 74% | 1.84 | 1.52 | 2.40 | 1.92 |
| 108 | 3.56 | Cl 76% | 1.94 | 1.29 | 2.86 | 2.03 |
| 109 | 3.59 | Cl 80% | 1.92 | 1.35 | 2.41 | 1.89 |
| 110 | 3.63 | Cl 81% | 2.47 | 1.31 | 2.22 | 2.00 |
| 111 | 3.67 | Cl 75% | 1.96 | 1.48 | 2.22 | 1.89 |
| 112 | 3.68 | Cl 74% | 2.17 | 0.95 | 2.35 | 1.82 |
| 113 | 3.70 | Cl 77% | 1.77 | 1.07 | 2.26 | 1.70 |
| 114 | 3.76 | Cl 70% | 1.21 | 0.77 | 2.74 | 1.57 |
| 115 | 3.80 | Cl 73% | 1.63 | 0.54 | 3.10 | 1.75 |
| 116 | 3.88 | Cl 79% | 1.85 | 1.24 | 2.19 | 1.76 |
| 117 | 3.93 | Cl 78% | 2.44 | 1.30 | 2.03 | 1.92 |
| 118 | 3.95 | Cl 82% | 1.80 | 1.05 | 2.20 | 1.68 |
| 119 | 3.99 | Cl 52% | 1.52 | 1.97 | 0.28 | 1.25 |
| 120 | 4.03 | Cl 86% | 2.11 | 0.78 | 2.32 | 1.74 |
| 121 | 4.05 | Cl 88% | 1.66 | 1.33 | 2.12 | 1.70 |
| 122 | 4.10 | Cl 70% | 1.10 | 1.25 | 2.65 | 1.67 |
| 123 | 4.11 | Cl 81% | 2.72 | 0.80 | 2.63 | 2.05 |
| 124 | 4.17 | Cl 69% | 1.06 | 1.80 | 2.17 | 1.68 |
| 125 | 4.20 | Cl 74% | 1.42 | 1.44 | 2.05 | 1.63 |
| 126 | 4.21 | Cl 93% | 1.75 | 0.96 | 2.23 | 1.64 |
| 127 | 4.31 | Cl 63% | 0.53 | 2.91 | 2.57 | 2.01 |
| 128 | 4.40 | Cl 87% | 2.28 | 1.90 | 1.39 | 1.86 |
| 129 | 4.45 | Cl 93% | 3.46 | 4.29 | 1.39 | 3.04 |
| 130 | 4.53 | Cl 62% | 0.40 | 1.66 | 2.97 | 1.68 |
| 131 | 4.59 | Cl 82% | 2.59 | 1.87 | 1.28 | 1.91 |
| 132 | 4.77 | Cl 38% | 0.39 | 3.83 | 0.47 | 1.56 |
| 133 | 4.81 | Cl 39% | 4.13 | 0.09 | 0.45 | 1.56 |
| 134 | 4.86 | Cl 52% | 0.23 | 0.64 | 2.72 | 1.19 |
| 135 | 5.08 | Cl 73% | 1.20 | 1.61 | 2.85 | 1.89 |
| 136 | 5.23 | Cl 41% | 1.27 | 2.72 | −0.72 | 1.09 |
| 137 | 5.43 | Cl 73% | 1.49 | 1.53 | 2.44 | 1.82 |
| 138 | 5.44 | Cl 68% | 1.19 | 1.92 | 2.53 | 1.88 |
| 139 | 5.61 | Cl 46% | 1.05 | 1.86 | 0.95 | 1.29 |
| 140 | 5.66 | Cl 50% | 2.06 | 1.34 | 0.91 | 1.44 |
| 141 | 5.71 | Cl 33% | 2.27 | 1.45 | −0.04 | 1.23 |
| 142 | 5.76 | Cl 79% | 2.05 | 1.87 | 1.81 | 1.91 |
| 143 | 5.84 | Sr 57% | 3.15 | 0.43 | 0.37 | 1.31 |
| 144 | 5.94 | Cl 85% | 0.75 | 2.14 | 2.88 | 1.93 |
| 145 | 6.03 | Cl 89% | 2.40 | 1.38 | 1.23 | 1.67 |
| 146 | 6.13 | Cl 92% | 4.52 | 2.53 | −0.49 | 2.19 |
| 147 | 6.17 | Cl 84% | 1.53 | 1.58 | 2.07 | 1.73 |
| 148 | 6.25 | Cl 40% | 1.80 | 0.31 | 1.32 | 1.14 |
| 149 | 6.30 | Cl 36% | 0.74 | 2.10 | 0.90 | 1.25 |
| 150 | 6.36 | Cl 51% | 0.64 | 2.32 | 1.25 | 1.40 |
| 151 | 6.42 | Cl 84% | 0.80 | 3.13 | 1.81 | 1.91 |
| 152 | 6.49 | Cl 90% | 0.60 | 4.49 | 1.44 | 2.18 |
| 153 | 6.91 | Cl 83% | 3.84 | 0.81 | 0.51 | 1.72 |
| 154 | 6.94 | Cl 82% | 0.93 | 2.03 | 1.62 | 1.53 |
| 155 | 6.96 | Ca 73% | 3.27 | 0.06 | 0.06 | 1.13 |
| 156 | 7.01 | Ca 76% | −0.10 | 3.39 | 0.39 | 1.23 |
| 157 | 7.04 | Cl 82% | 1.03 | 3.38 | 0.89 | 1.77 |
| 158 | 7.14 | Cl 59% | 2.98 | 2.66 | −0.12 | 1.84 |
| 159 | 7.17 | Cl 83% | 1.48 | 1.12 | 1.91 | 1.50 |
| 160 | 7.21 | Cl 90% | 1.04 | 1.90 | 1.26 | 1.40 |
| 161 | 7.26 | Cl 81% | 0.91 | 1.60 | 2.06 | 1.52 |
| 162 | 7.46 | Cl 72% | 2.22 | 1.36 | 1.13 | 1.57 |
| 163 | 7.53 | Cl 70% | 2.87 | 1.23 | 0.63 | 1.58 |
| 164 | 7.55 | Cl 75% | 1.22 | 2.43 | 0.71 | 1.45 |
| 165 | 7.66 | Cl 77% | 2.05 | 0.76 | 1.31 | 1.38 |
| 166 | 7.72 | Cl 81% | 1.17 | 1.14 | 1.87 | 1.39 |
| 167 | 7.73 | Cl 78% | 0.44 | 2.10 | 2.02 | 1.52 |
| 168 | 7.79 | Cl 63% | 5.10 | 1.57 | −0.11 | 2.18 |
| 169 | 7.81 | Cl 88% | 0.85 | 1.20 | 1.97 | 1.34 |
| 170 | 7.92 | Cl 88% | 0.29 | 1.70 | 2.03 | 1.34 |
| 171 | 7.99 | Cl 90% | 0.34 | 0.99 | 2.27 | 1.20 |
| 172 | 8.03 | Cl 88% | 0.64 | 1.51 | 1.75 | 1.30 |
| 173 | 8.11 | Cl 91% | 0.81 | 0.93 | 1.82 | 1.19 |
| 174 | 8.13 | Cl 91% | 0.68 | 1.55 | 1.61 | 1.28 |
| 175 | 8.26 | Cl 76% | 0.58 | 1.05 | 2.74 | 1.46 |
| 176 | 8.40 | Cl 64% | 1.59 | 0.76 | 1.75 | 1.37 |
| 177 | 8.42 | Cl 55% | 1.71 | 1.64 | 1.03 | 1.46 |
| 178 | 8.43 | Cl 60% | 1.15 | 1.78 | 1.40 | 1.44 |
| 179 | 8.57 | Cl 83% | 0.55 | 1.35 | 1.97 | 1.29 |
| 180 | 9.00 | Cl 55% | −0.03 | 0.77 | 3.03 | 1.25 |

Over the whole mesh, with the branches numbered by frequency at each wave vector:

| Branch | Range (THz) | Mean γ | Its standard deviation | Heat capacity at 300 K (k) | Mostly |
| --- | --- | --- | --- | --- | --- |
| 1 | 0.14 to 0.56 | −3.03 | 3.66 | 1.000 | Rb 48% |
| 2 | 0.21 to 0.68 | −0.80 | 0.95 | 0.999 | Rb 44% |
| 3 | 0.35 to 0.73 | −0.35 | 0.66 | 0.999 | Rb 45% |
| 4 | 0.48 to 0.76 | −0.35 | 0.71 | 0.999 | Rb 45% |
| 5 | 0.57 to 0.79 | 0.14 | 0.80 | 0.999 | Rb 51% |
| 6 | 0.65 to 0.83 | 0.25 | 0.59 | 0.999 | Rb 54% |
| 7 | 0.72 to 0.87 | 0.45 | 0.59 | 0.999 | Rb 51% |
| 8 | 0.78 to 0.90 | 0.72 | 0.41 | 0.998 | Rb 52% |
| 9 | 0.81 to 0.94 | 0.79 | 0.39 | 0.998 | Rb 51% |
| 10 | 0.87 to 0.98 | 0.93 | 0.42 | 0.998 | Rb 54% |
| 11 | 0.89 to 1.01 | 1.00 | 0.38 | 0.998 | Rb 56% |
| 12 | 0.93 to 1.05 | 1.11 | 0.32 | 0.998 | Rb 56% |
| 13 | 0.96 to 1.06 | 1.20 | 0.32 | 0.998 | Rb 56% |
| 14 | 1.02 to 1.10 | 1.28 | 0.30 | 0.998 | Rb 56% |
| 15 | 1.06 to 1.13 | 1.33 | 0.26 | 0.997 | Rb 57% |
| 16 | 1.08 to 1.15 | 1.33 | 0.28 | 0.997 | Rb 56% |
| 17 | 1.12 to 1.19 | 1.29 | 0.30 | 0.997 | Rb 58% |
| 18 | 1.14 to 1.22 | 1.41 | 0.28 | 0.997 | Rb 58% |
| 19 | 1.17 to 1.23 | 1.46 | 0.22 | 0.997 | Rb 60% |
| 20 | 1.20 to 1.27 | 1.50 | 0.24 | 0.997 | Rb 60% |
| 21 | 1.22 to 1.29 | 1.51 | 0.22 | 0.997 | Rb 58% |
| 22 | 1.25 to 1.31 | 1.50 | 0.22 | 0.997 | Rb 58% |
| 23 | 1.28 to 1.33 | 1.45 | 0.19 | 0.996 | Rb 56% |
| 24 | 1.31 to 1.36 | 1.51 | 0.20 | 0.996 | Rb 56% |
| 25 | 1.33 to 1.39 | 1.51 | 0.18 | 0.996 | Rb 55% |
| 26 | 1.36 to 1.41 | 1.54 | 0.17 | 0.996 | Rb 54% |
| 27 | 1.37 to 1.43 | 1.57 | 0.17 | 0.996 | Rb 54% |
| 28 | 1.41 to 1.46 | 1.60 | 0.24 | 0.996 | Rb 53% |
| 29 | 1.44 to 1.48 | 1.66 | 0.23 | 0.995 | Rb 51% |
| 30 | 1.46 to 1.51 | 1.64 | 0.19 | 0.995 | Rb 52% |
| 31 | 1.49 to 1.54 | 1.59 | 0.21 | 0.995 | Rb 52% |
| 32 | 1.51 to 1.56 | 1.62 | 0.20 | 0.995 | Rb 51% |
| 33 | 1.53 to 1.59 | 1.59 | 0.19 | 0.995 | Rb 50% |
| 34 | 1.56 to 1.62 | 1.57 | 0.21 | 0.995 | Rb 49% |
| 35 | 1.58 to 1.64 | 1.52 | 0.20 | 0.994 | Rb 46% |
| 36 | 1.60 to 1.67 | 1.54 | 0.20 | 0.994 | Rb 45% |
| 37 | 1.63 to 1.70 | 1.53 | 0.16 | 0.994 | Rb 44% |
| 38 | 1.64 to 1.72 | 1.58 | 0.17 | 0.994 | Rb 44% |
| 39 | 1.67 to 1.76 | 1.60 | 0.17 | 0.994 | Rb 43% |
| 40 | 1.71 to 1.79 | 1.69 | 0.22 | 0.994 | Rb 43% |
| 41 | 1.74 to 1.81 | 1.69 | 0.20 | 0.993 | Cl 44% |
| 42 | 1.77 to 1.84 | 1.70 | 0.21 | 0.993 | Cl 43% |
| 43 | 1.79 to 1.88 | 1.69 | 0.21 | 0.993 | Cl 43% |
| 44 | 1.80 to 1.92 | 1.73 | 0.23 | 0.993 | Cl 45% |
| 45 | 1.82 to 1.94 | 1.69 | 0.19 | 0.992 | Cl 45% |
| 46 | 1.86 to 1.98 | 1.75 | 0.19 | 0.992 | Cl 45% |
| 47 | 1.88 to 2.03 | 1.76 | 0.23 | 0.992 | Cl 46% |
| 48 | 1.90 to 2.06 | 1.76 | 0.24 | 0.992 | Cl 47% |
| 49 | 1.93 to 2.10 | 1.74 | 0.25 | 0.992 | Cl 49% |
| 50 | 1.95 to 2.11 | 1.78 | 0.22 | 0.991 | Cl 49% |
| 51 | 1.98 to 2.15 | 1.79 | 0.23 | 0.991 | Cl 51% |
| 52 | 2.00 to 2.17 | 1.77 | 0.23 | 0.991 | Cl 52% |
| 53 | 2.04 to 2.21 | 1.81 | 0.23 | 0.990 | Cl 52% |
| 54 | 2.07 to 2.25 | 1.81 | 0.23 | 0.990 | Cl 53% |
| 55 | 2.10 to 2.29 | 1.80 | 0.27 | 0.990 | Cl 54% |
| 56 | 2.12 to 2.32 | 1.82 | 0.26 | 0.990 | Cl 56% |
| 57 | 2.16 to 2.34 | 1.89 | 0.24 | 0.989 | Cl 57% |
| 58 | 2.19 to 2.37 | 1.86 | 0.20 | 0.989 | Cl 57% |
| 59 | 2.21 to 2.40 | 1.89 | 0.22 | 0.989 | Cl 58% |
| 60 | 2.23 to 2.43 | 1.91 | 0.26 | 0.988 | Cl 58% |
| 61 | 2.27 to 2.45 | 1.93 | 0.22 | 0.988 | Cl 59% |
| 62 | 2.29 to 2.48 | 1.92 | 0.22 | 0.988 | Cl 59% |
| 63 | 2.31 to 2.50 | 1.91 | 0.21 | 0.988 | Cl 59% |
| 64 | 2.34 to 2.54 | 1.91 | 0.20 | 0.987 | Cl 59% |
| 65 | 2.38 to 2.56 | 1.90 | 0.22 | 0.987 | Cl 59% |
| 66 | 2.41 to 2.59 | 1.90 | 0.19 | 0.987 | Cl 60% |
| 67 | 2.45 to 2.62 | 1.92 | 0.17 | 0.987 | Cl 60% |
| 68 | 2.49 to 2.64 | 1.94 | 0.16 | 0.986 | Cl 61% |
| 69 | 2.52 to 2.68 | 1.95 | 0.16 | 0.986 | Cl 62% |
| 70 | 2.55 to 2.70 | 1.94 | 0.15 | 0.986 | Cl 61% |
| 71 | 2.59 to 2.72 | 1.95 | 0.15 | 0.985 | Cl 62% |
| 72 | 2.63 to 2.74 | 1.97 | 0.14 | 0.985 | Cl 61% |
| 73 | 2.66 to 2.77 | 1.96 | 0.16 | 0.985 | Cl 63% |
| 74 | 2.69 to 2.79 | 1.96 | 0.18 | 0.984 | Cl 62% |
| 75 | 2.72 to 2.82 | 1.97 | 0.16 | 0.984 | Cl 64% |
| 76 | 2.74 to 2.84 | 2.00 | 0.16 | 0.984 | Cl 65% |
| 77 | 2.77 to 2.87 | 1.99 | 0.15 | 0.983 | Cl 65% |
| 78 | 2.81 to 2.89 | 1.96 | 0.13 | 0.983 | Cl 65% |
| 79 | 2.84 to 2.91 | 1.99 | 0.15 | 0.983 | Cl 66% |
| 80 | 2.86 to 2.93 | 1.95 | 0.13 | 0.982 | Cl 66% |
| 81 | 2.89 to 2.95 | 1.97 | 0.16 | 0.982 | Cl 67% |
| 82 | 2.92 to 2.97 | 1.95 | 0.15 | 0.982 | Cl 67% |
| 83 | 2.94 to 3.00 | 1.93 | 0.11 | 0.981 | Cl 66% |
| 84 | 2.96 to 3.02 | 1.91 | 0.15 | 0.981 | Cl 66% |
| 85 | 2.99 to 3.05 | 1.92 | 0.16 | 0.981 | Cl 66% |
| 86 | 3.01 to 3.07 | 1.89 | 0.16 | 0.980 | Cl 67% |
| 87 | 3.04 to 3.10 | 1.88 | 0.14 | 0.980 | Cl 67% |
| 88 | 3.07 to 3.12 | 1.88 | 0.15 | 0.980 | Cl 67% |
| 89 | 3.09 to 3.15 | 1.91 | 0.13 | 0.980 | Cl 68% |
| 90 | 3.11 to 3.17 | 1.89 | 0.11 | 0.979 | Cl 69% |
| 91 | 3.13 to 3.20 | 1.92 | 0.13 | 0.979 | Cl 69% |
| 92 | 3.14 to 3.23 | 1.89 | 0.15 | 0.978 | Cl 68% |
| 93 | 3.16 to 3.26 | 1.88 | 0.16 | 0.978 | Cl 70% |
| 94 | 3.19 to 3.29 | 1.89 | 0.18 | 0.978 | Cl 70% |
| 95 | 3.23 to 3.31 | 1.91 | 0.19 | 0.977 | Cl 69% |
| 96 | 3.25 to 3.34 | 1.91 | 0.21 | 0.977 | Cl 71% |
| 97 | 3.27 to 3.37 | 1.90 | 0.18 | 0.977 | Cl 71% |
| 98 | 3.30 to 3.39 | 1.89 | 0.15 | 0.976 | Cl 72% |
| 99 | 3.32 to 3.43 | 1.89 | 0.14 | 0.976 | Cl 72% |
| 100 | 3.34 to 3.47 | 1.89 | 0.13 | 0.976 | Cl 73% |
| 101 | 3.38 to 3.48 | 1.89 | 0.12 | 0.975 | Cl 73% |
| 102 | 3.39 to 3.51 | 1.90 | 0.13 | 0.975 | Cl 74% |
| 103 | 3.42 to 3.57 | 1.88 | 0.12 | 0.974 | Cl 74% |
| 104 | 3.45 to 3.58 | 1.84 | 0.14 | 0.974 | Cl 75% |
| 105 | 3.46 to 3.62 | 1.87 | 0.12 | 0.974 | Cl 75% |
| 106 | 3.49 to 3.65 | 1.84 | 0.13 | 0.973 | Cl 74% |
| 107 | 3.52 to 3.67 | 1.82 | 0.11 | 0.973 | Cl 75% |
| 108 | 3.56 to 3.70 | 1.82 | 0.11 | 0.972 | Cl 75% |
| 109 | 3.60 to 3.72 | 1.80 | 0.10 | 0.972 | Cl 74% |
| 110 | 3.63 to 3.75 | 1.79 | 0.11 | 0.971 | Cl 74% |
| 111 | 3.66 to 3.79 | 1.80 | 0.11 | 0.971 | Cl 74% |
| 112 | 3.69 to 3.82 | 1.73 | 0.12 | 0.970 | Cl 76% |
| 113 | 3.71 to 3.85 | 1.71 | 0.09 | 0.970 | Cl 75% |
| 114 | 3.76 to 3.89 | 1.65 | 0.10 | 0.969 | Cl 75% |
| 115 | 3.79 to 3.92 | 1.66 | 0.08 | 0.969 | Cl 75% |
| 116 | 3.86 to 3.95 | 1.64 | 0.10 | 0.968 | Cl 76% |
| 117 | 3.89 to 4.00 | 1.63 | 0.12 | 0.968 | Cl 75% |
| 118 | 3.92 to 4.04 | 1.60 | 0.12 | 0.967 | Cl 76% |
| 119 | 3.95 to 4.06 | 1.60 | 0.16 | 0.967 | Cl 74% |
| 120 | 4.00 to 4.09 | 1.68 | 0.11 | 0.966 | Cl 77% |
| 121 | 4.03 to 4.14 | 1.69 | 0.10 | 0.965 | Cl 80% |
| 122 | 4.06 to 4.19 | 1.69 | 0.10 | 0.965 | Cl 79% |
| 123 | 4.11 to 4.21 | 1.69 | 0.13 | 0.964 | Cl 80% |
| 124 | 4.14 to 4.27 | 1.66 | 0.12 | 0.963 | Cl 75% |
| 125 | 4.18 to 4.32 | 1.64 | 0.11 | 0.963 | Cl 76% |
| 126 | 4.20 to 4.37 | 1.63 | 0.14 | 0.962 | Cl 72% |
| 127 | 4.26 to 4.45 | 1.69 | 0.17 | 0.961 | Cl 70% |
| 128 | 4.35 to 4.52 | 1.73 | 0.17 | 0.960 | Cl 73% |
| 129 | 4.40 to 4.58 | 1.68 | 0.36 | 0.958 | Cl 69% |
| 130 | 4.50 to 4.63 | 1.62 | 0.22 | 0.957 | Cl 69% |
| 131 | 4.54 to 4.72 | 1.62 | 0.28 | 0.956 | Cl 69% |
| 132 | 4.57 to 4.76 | 1.57 | 0.36 | 0.955 | Cl 68% |
| 133 | 4.71 to 4.84 | 1.40 | 0.24 | 0.953 | Cl 62% |
| 134 | 4.76 to 4.91 | 1.39 | 0.22 | 0.952 | Cl 59% |
| 135 | 4.82 to 5.08 | 1.65 | 0.31 | 0.949 | Cl 66% |
| 136 | 4.87 to 5.21 | 1.50 | 0.38 | 0.947 | Cl 62% |
| 137 | 5.00 to 5.44 | 1.58 | 0.28 | 0.945 | Cl 66% |
| 138 | 5.09 to 5.52 | 1.56 | 0.27 | 0.943 | Cl 62% |
| 139 | 5.13 to 5.61 | 1.42 | 0.20 | 0.941 | Cl 59% |
| 140 | 5.20 to 5.68 | 1.40 | 0.16 | 0.939 | Cl 58% |
| 141 | 5.25 to 5.73 | 1.43 | 0.18 | 0.937 | Cl 54% |
| 142 | 5.30 to 5.77 | 1.53 | 0.22 | 0.936 | Cl 60% |
| 143 | 5.39 to 5.84 | 1.45 | 0.18 | 0.934 | Cl 60% |
| 144 | 5.47 to 5.94 | 1.70 | 0.30 | 0.932 | Cl 69% |
| 145 | 5.57 to 6.02 | 1.85 | 0.25 | 0.931 | Cl 74% |
| 146 | 5.68 to 6.13 | 2.00 | 0.22 | 0.929 | Cl 80% |
| 147 | 5.81 to 6.18 | 1.96 | 0.29 | 0.927 | Cl 79% |
| 148 | 5.94 to 6.28 | 1.68 | 0.35 | 0.924 | Cl 66% |
| 149 | 5.98 to 6.33 | 1.70 | 0.31 | 0.923 | Cl 68% |
| 150 | 6.09 to 6.39 | 1.68 | 0.29 | 0.921 | Cl 66% |
| 151 | 6.25 to 6.43 | 1.62 | 0.25 | 0.919 | Cl 61% |
| 152 | 6.37 to 6.53 | 2.02 | 0.24 | 0.916 | Cl 74% |
| 153 | 6.52 to 6.90 | 1.73 | 0.15 | 0.909 | Cl 71% |
| 154 | 6.72 to 6.92 | 1.70 | 0.10 | 0.906 | Cl 78% |
| 155 | 6.86 to 6.97 | 1.60 | 0.15 | 0.904 | Cl 71% |
| 156 | 6.94 to 7.04 | 1.61 | 0.13 | 0.902 | Cl 67% |
| 157 | 6.98 to 7.11 | 1.67 | 0.10 | 0.901 | Cl 73% |
| 158 | 7.04 to 7.14 | 1.64 | 0.12 | 0.899 | Cl 70% |
| 159 | 7.14 to 7.27 | 1.57 | 0.10 | 0.897 | Cl 77% |
| 160 | 7.16 to 7.33 | 1.58 | 0.07 | 0.895 | Cl 72% |
| 161 | 7.29 to 7.40 | 1.58 | 0.10 | 0.892 | Cl 72% |
| 162 | 7.35 to 7.50 | 1.58 | 0.07 | 0.890 | Cl 73% |
| 163 | 7.41 to 7.55 | 1.60 | 0.08 | 0.889 | Cl 70% |
| 164 | 7.48 to 7.60 | 1.54 | 0.07 | 0.887 | Cl 72% |
| 165 | 7.57 to 7.70 | 1.54 | 0.08 | 0.885 | Cl 73% |
| 166 | 7.60 to 7.74 | 1.62 | 0.12 | 0.884 | Cl 72% |
| 167 | 7.69 to 8.01 | 1.50 | 0.19 | 0.879 | Cl 77% |
| 168 | 7.76 to 8.16 | 1.33 | 0.12 | 0.874 | Cl 81% |
| 169 | 7.82 to 8.26 | 1.28 | 0.07 | 0.872 | Cl 80% |
| 170 | 7.87 to 8.31 | 1.28 | 0.05 | 0.871 | Cl 80% |
| 171 | 7.94 to 8.33 | 1.26 | 0.05 | 0.869 | Cl 80% |
| 172 | 8.04 to 8.38 | 1.29 | 0.06 | 0.867 | Cl 81% |
| 173 | 8.09 to 8.50 | 1.30 | 0.08 | 0.865 | Cl 76% |
| 174 | 8.14 to 8.55 | 1.26 | 0.05 | 0.864 | Cl 79% |
| 175 | 8.26 to 8.61 | 1.36 | 0.06 | 0.861 | Cl 74% |
| 176 | 8.34 to 8.64 | 1.37 | 0.08 | 0.859 | Cl 68% |
| 177 | 8.42 to 8.75 | 1.33 | 0.05 | 0.857 | Cl 70% |
| 178 | 8.47 to 8.92 | 1.42 | 0.06 | 0.853 | Cl 73% |
| 179 | 8.55 to 9.17 | 1.25 | 0.05 | 0.847 | Cl 59% |
| 180 | 8.99 to 9.27 | 1.20 | 0.04 | 0.840 | Cl 56% |

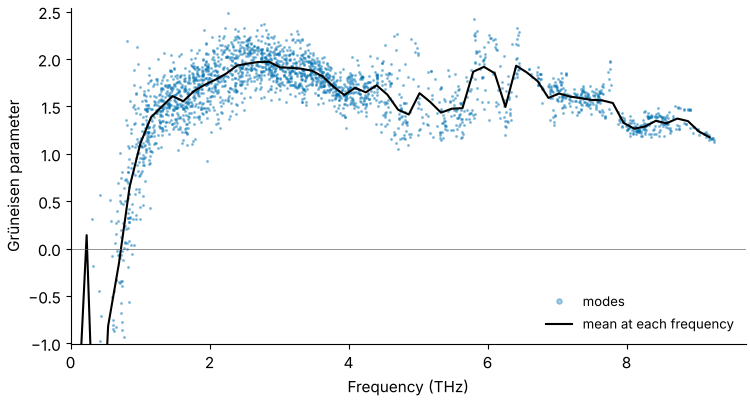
The volume Grüneisen parameters of 2,500 modes of S1114 picked at random from the mesh, of which 17 lie outside the plot. A positive one softens as the crystal swells. Modes with a negative one hold 2.3% of the heat capacity at 300 K.

#### Expansion to first order

Warming at a fixed cell builds up a thermal pressure, positive in compression, whose slope with temperature is Σ c·γᵢ/V over the modes, where c is a mode's heat capacity. Letting the cell yield turns that into α = S·Σ c·γ/V. At 300 K, Cv = 2.8872 k per atom and V = 29.582 Å³ per atom, so Cv/V = 1.3475 MPa/K.

| Direction | γ, weighted by heat capacity | Thermal pressure's slope (MPa/K) | α (10⁻⁶/K) |
| --- | --- | --- | --- |
| xx | 1.499 | 2.019 | 21.58 |
| yy | 1.724 | 2.323 | 32.79 |
| zz | 1.514 | 2.040 | 19.56 |
| yz | −0.058 | −0.079 | −6.18 |
| xz | −0.028 | −0.037 | −5.31 |
| xy | −0.017 | −0.023 | −4.35 |

The first three add up to a volume coefficient of 73.9×10⁻⁶/K, and the shears are engineering strains. The tensor's principal values are 16.8, 23.4, 33.7×10⁻⁶/K. Zero-point motion alone swells the static cell by 0.70% in volume. The heat capacity at constant pressure adds T·V·α·C·α, which is 0.1031 k per atom at 300 K.

| T (K) | γ = αBV/Cv | α along a (10⁻⁶/K) | along b | along c | α volume | Volume over the static one (%) | Cp (J/(K mol of atoms)) |
| --- | --- | --- | --- | --- | --- | --- | --- |
| 30 | 1.296 | −1.03 | 21.02 | −6.43 | 17.45 | 0.715 | 6.891 |
| 40 | 1.423 | 2.93 | 22.61 | −1.99 | 26.93 | 0.738 | 9.696 |
| 50 | 1.485 | 6.34 | 23.77 | 1.83 | 34.93 | 0.769 | 12.059 |
| 75 | 1.545 | 12.26 | 26.28 | 8.16 | 49.14 | 0.875 | 16.356 |
| 100 | 1.562 | 15.66 | 28.26 | 11.61 | 57.77 | 1.010 | 19.078 |
| 125 | 1.569 | 17.70 | 29.67 | 13.64 | 63.17 | 1.161 | 20.846 |
| 150 | 1.571 | 18.99 | 30.64 | 14.90 | 66.66 | 1.324 | 22.036 |
| 200 | 1.573 | 20.43 | 31.80 | 16.31 | 70.66 | 1.668 | 23.483 |
| 250 | 1.574 | 21.17 | 32.42 | 17.03 | 72.73 | 2.027 | 24.315 |
| 300 | 1.574 | 21.58 | 32.78 | 17.44 | 73.92 | 2.394 | 24.863 |
| 350 | 1.574 | 21.84 | 33.01 | 17.69 | 74.66 | 2.766 | 25.265 |
| 400 | 1.574 | 22.01 | 33.16 | 17.86 | 75.15 | 3.141 | 25.585 |
| 450 | 1.574 | 22.13 | 33.26 | 17.97 | 75.50 | 3.517 | 25.855 |
| 500 | 1.574 | 22.22 | 33.34 | 18.06 | 75.74 | 3.895 | 26.093 |
| 600 | 1.574 | 22.33 | 33.44 | 18.17 | 76.07 | 4.655 | 26.513 |
| 700 | 1.574 | 22.40 | 33.50 | 18.23 | 76.27 | 5.416 | 26.890 |

Under 30 K the mesh is too coarse for the few modes that count. By 800 K the strain from warming has passed 1.7% in the mean or 3% in one direction, and a theory of first order gives no value.

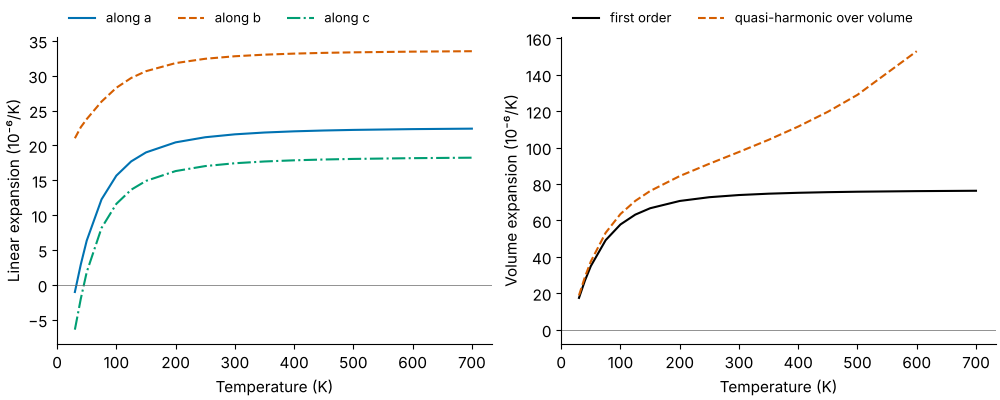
The coefficients of thermal expansion of S1114, along the conventional cell's axes to first order (left) and of its volume (right). The first-order curves end before the strain from warming passes 1.7% in the mean or 3% in one direction. The quasi-harmonic curve ends where its least free energy leaves the volumes in the fit, or at 1,000 K.

#### The quasi-harmonic approximation over volume

At each of these volumes the cell's shape and the atoms were relaxed in the static potential, and the phonons were calculated again. Energies are in meV per atom, the static one being measured from the static minimum.

| Change (%) | Volume (Å³/atom) | Static energy | Static pressure (GPa) | Lowest mode (THz) | Mean (THz) | Phonons' free energy at 0 K | 300 K | 600 K | 900 K | In the fit |
| --- | --- | --- | --- | --- | --- | --- | --- | --- | --- | --- |
| −3.5 | 28.546 | 3.38 | 1.059 | 0.30i | 3.891 | 24.14 | −51.11 | −212.09 | −413.03 | no |
| −2.0 | 28.990 | 1.10 | 0.608 | 0.13 | 3.801 | 23.58 | −53.01 | −215.97 | −418.97 | yes |
| −1.0 | 29.286 | 0.27 | 0.295 | 0.14 | 3.740 | 23.20 | −54.19 | −218.25 | −422.37 | yes |
| 0.0 | 29.582 | 0.00 | 0.000 | 0.14 | 3.679 | 22.82 | −55.45 | −220.70 | −426.03 | yes |
| 1.0 | 29.877 | 0.26 | −0.279 | 0.15 | 3.620 | 22.46 | −56.73 | −223.19 | −429.75 | yes |
| 2.0 | 30.173 | 1.02 | −0.542 | 0.15 | 3.562 | 22.10 | −58.03 | −225.72 | −433.52 | yes |
| 3.5 | 30.617 | 3.03 | −0.908 | 0.15 | 3.477 | 21.57 | −60.01 | −229.58 | −439.27 | yes |
| 5.0 | 31.061 | 6.02 | −1.241 | 0.15 | 3.393 | 21.05 | −62.08 | −233.64 | −445.34 | yes |
| 7.0 | 31.652 | 11.35 | −1.639 | 0.15 | 3.285 | 20.38 | −65.01 | −239.38 | −453.93 | yes |
| 9.5 | 32.392 | 19.85 | −2.026 | 0.27i | 3.172 | 19.68 | −68.29 | −245.75 | −463.39 | no |

Modes that are imaginary or under 0.1 THz are left out of the sums, and take their entropy with them. So the fit uses the longest run of volumes round the static one in which a real lowest mode keeps a third of its frequency, the share that is left out changes by under 0.05%, the cell relaxed, and the results lie on smooth curves.

The static energy is fitted by a third-order Birch–Murnaghan curve, which gives the calculated pressures within 0.01 GPa, and the phonons' free energy by a parabola, which misses it at 300 K by at most 0.024 meV per atom. Their sum F is least at the equilibrium volume. There B = V·∂²F/∂V², α = (∂s/∂V)/B with s the entropy, and Cp = Cv + T·V·B·α².

| T (K) | Volume (Å³/atom) | B (GPa) | α volume (10⁻⁶/K) | The same to first order | Cp (J/(K mol of atoms)) |
| --- | --- | --- | --- | --- | --- |
| 0 | 29.7894 | 28.1 | 0.0 | 0.0 | 0.000 |
| 50 | 29.8114 | 27.6 | 37.5 | 34.9 | 12.201 |
| 75 | 29.8460 | 27.3 | 53.2 | 49.1 | 16.510 |
| 100 | 29.8899 | 26.9 | 63.5 | 57.8 | 19.237 |
| 125 | 29.9398 | 26.4 | 70.7 | 63.2 | 21.011 |
| 150 | 29.9951 | 26.0 | 76.1 | 66.7 | 22.213 |
| 200 | 30.1162 | 25.1 | 84.3 | 70.7 | 23.707 |
| 250 | 30.2486 | 24.2 | 91.1 | 72.7 | 24.622 |
| 300 | 30.3917 | 23.2 | 97.6 | 73.9 | 25.293 |
| 350 | 30.5448 | 22.2 | 104.2 | 74.7 | 25.866 |
| 400 | 30.7106 | 21.2 | 111.5 | 75.2 | 26.415 |
| 450 | 30.8883 | 20.2 | 119.6 | 75.5 | 26.985 |
| 500 | 31.0806 | 19.1 | 129.0 | 75.7 | 27.612 |
| 600 | 31.5192 | 16.7 | 152.9 | 76.1 | 29.200 |

By 700 K the least free energy has left the volumes in the fit, and no value is given.

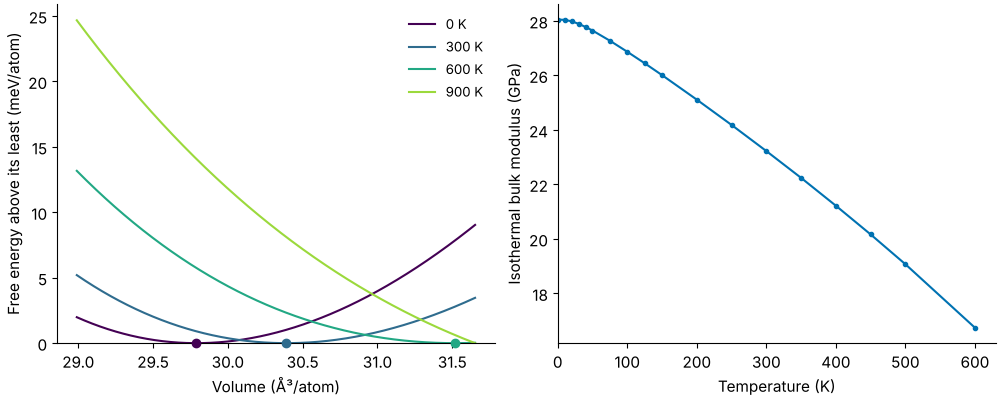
The fitted quasi-harmonic free energy of S1114 against volume, each curve measured from its own lowest value, with a dot on each minimum that lies inside the range (left). The bulk modulus is the curvature at the minimum (right).

#### Error bars

The first-order calculation was repeated with a supercell of 120 atoms, a mesh of 6×6×4 and strains of ±1.0%. Its lowest mode is 0.18 THz. At 300 K the two runs give the following.

| Run | α along a (10⁻⁶/K) | along b | along c | α volume | γ = αBV/Cv | Static B (GPa) | Cp (J/(K mol of atoms)) | Entropy (J/(K mol of atoms)) |
| --- | --- | --- | --- | --- | --- | --- | --- | --- |
| Main | 21.58 | 32.78 | 17.44 | 73.92 | 1.57 | 28.69 | 24.86 | 43.75 |
| Repeated | 22.58 | 25.50 | 28.11 | 73.66 | 1.57 | 28.68 | 24.85 | 43.82 |

The fit over volume was repeated without an outer volume.

| Fit | B (GPa) | α volume (10⁻⁶/K) |
| --- | --- | --- |
| All volumes | 23.22 | 97.57 |
| Without the smallest | 23.25 | 97.49 |
| Without the largest | 23.54 | 95.60 |

| Value | Source | Arithmetic | Change |
| --- | --- | --- | --- |
| Volume expansion, first order (10⁻⁶/K) | supercell, mesh and strain | 73.66 − 73.92 | −0.26 |
| Volume expansion, first order (10⁻⁶/K) | the two theories | 97.57 − 73.92 | 23.65 |
| Volume expansion, quasi-harmonic over volume (10⁻⁶/K) | the two theories | 73.92 − 97.57 | −23.65 |
| Volume expansion, quasi-harmonic over volume (10⁻⁶/K) | the fit's range | 95.60 − 97.57 | −1.97 |
| Grüneisen parameter, αBV/Cv | supercell, mesh and strain | 1.57 − 1.57 | 0.00 |
| Grüneisen parameter, αBV/Cv | the two theories | 23.65 × 0.0213, which is BV/Cv in 10⁶ K | 0.50 |
| Cp (J/(K mol of atoms)) | supercell, mesh and strain | 24.85 − 24.86 | −0.01 |
| Cp (J/(K mol of atoms)) | the expansion's bar | 2 × 23.65/73.92 × 0.86, which is Cp − Cv | 0.55 |
| Vibrational entropy (J/(K mol of atoms)) | supercell, mesh and strain | 43.82 − 43.75 | 0.07 |
| Static bulk modulus (GPa) | supercell, mesh and strain | 28.68 − 28.69 | −0.01 |
| Bulk modulus, quasi-harmonic over volume (GPa) | the fit's range | 23.54 − 23.22 | 0.32 |

A value's bar is the root of the sum of the squares of its changes, and at least one in the last place that is printed.

### The polymorph's values

| At 300 K | Value | Error bar | The bar covers |
| --- | --- | --- | --- |
| Volume expansion, first order (10⁻⁶/K) | 73.9 | ±23.7 | supercell, mesh and strain; the two theories |
| Volume expansion, quasi-harmonic over volume (10⁻⁶/K) | 97.6 | ±23.7 | the two theories; the fit's range |
| Grüneisen parameter, αBV/Cv | 1.57 | ±0.50 | supercell, mesh and strain; the two theories |
| Cp (J/(K mol of atoms)) | 24.86 | ±0.55 | supercell, mesh and strain; the expansion's bar |
| Vibrational entropy (J/(K mol of atoms)) | 43.75 | ±0.07 | supercell, mesh and strain |
| Static bulk modulus (GPa) | 28.7 | ±0.1 | supercell, mesh and strain |
| Bulk modulus, quasi-harmonic over volume (GPa) | 23.2 | ±0.3 | the fit's range |
| Cp (J/(g K)) | 0.457 | ±0.010 | supercell, mesh and strain; the expansion's bar |
| Debye temperature of the hot limit, from the mean square frequency (K) | 267 | not calculated | nothing |

The linear expansion of S1114 at 300 K, to first order and in 10⁻⁶/K, is:

| Run | Along a | Along b | Along c | Least principal value | Middle | Greatest |
| --- | --- | --- | --- | --- | --- | --- |
| Main | 21.6 | 32.8 | 17.4 | 16.8 | 23.4 | 33.7 |
| Repeated with other settings | 22.6 | 25.5 | 28.1 | 16.6 | 25.6 | 31.5 |

As a test, six supercells were drawn from the harmonic phonons' own distribution of displacements, with zero-point motion. This is the rms force that the harmonic constants miss in them, as a share of the whole, at the first of 100, 300 and 600 K where it passes 40%. A large share need not shift an element's mean frequency much.

| T (K) | All atoms of S1114 | Cl | Ca | Rb | Sr | Cd |
| --- | --- | --- | --- | --- | --- | --- |
| 300 | 55% | 55% | 31% | 74% | 31% | 42% |

No bar covers anharmonicity beyond the quasi-harmonic level or the functional's error. The two runs' linear values differ by over half of their range, so the anisotropy isn't resolved. In S1114 55% of the rms force at 300 K isn't harmonic, so its values at that temperature and above are rough. No separate long-range electric term is added to the phonons, so the splitting of longitudinal from transverse optical modes is missing at Γ and rough near it. Values above room temperature assume that the phase survives.

## Thermal conductivity of the lattice of polymorph S1114

The phonons here are calculated in the learned interatomic potential that was used for the structure search.

Phonons carry heat in two ways. Each mode travels as a particle until it is scattered, which gives κ = Σ c·v·v·τ/V from its heat capacity c, group velocity v and lifetime τ. Where branches lie closer together than their widths, heat also passes between them like a wave. That second part, the coherence, comes from the terms of the Green–Kubo formula that join two different branches at one wave vector, each weighted by a Lorentzian of their difference in frequency with the sum of their widths. It is negligible in simple crystals, but its share grows with temperature, and it can dominate in large or soft cells. Both need the modes' widths, and so the cubic part of the energy.

### Polymorph S1114

The structure (60 atoms in the primitive cell) is at rest in the potential, and its harmonic constants come from a supercell of 300 atoms.

#### How anharmonic it is

Six supercells were drawn at each temperature from the harmonic phonons' own distribution of displacements, with zero-point motion and without modes under 0.3 THz. The measure is the rms of the force that the harmonic constants miss, over the rms of the whole force. Perturbation theory is taken here to be rough where that passes 0.4.

| T (K) | All atoms | Cl | Ca | Rb | Sr | Cd |
| --- | --- | --- | --- | --- | --- | --- |
| 100 | 0.245 | 0.240 | 0.190 | 0.366 | 0.188 | 0.271 |
| 300 | 0.553 | 0.547 | 0.310 | 0.735 | 0.313 | 0.417 |
| 600 | 0.819 | 0.814 | 0.412 | 0.908 | 0.421 | 0.571 |

#### Third-order force constants

Each atom of the primitive cell was moved by ±0.03 Å along each axis, together with each atom within 6.77 Å of it, in a supercell of 120 atoms. That took 99,072 supercells. From the force F on a third atom, Φ = −[F(+,+) − F(+,−) − F(−,+) + F(−,−)]/(4h²), where h is the step. The constants were kept for the 66,006 ordered sets of three atoms, the first in the primitive cell, that all lie within that range of one another. They should not depend on the order of the three, and averaging over the orders changed them by 2.01%. They should also sum to zero over any one atom, since moving the whole crystal costs nothing. The cut-off breaks that rule slightly, and restoring it changed them by 0.95%.

#### Widths

A mode decays into two others, or merges with one, at a rate given by the golden rule, and its width is that rate over 2π. The sum runs over a mesh of 75 wave vectors, of which 38 are distinct, with tetrahedra for the conservation of energy. Natural isotopes add a width that doesn't depend on temperature. Widths here are full widths in THz, and a lifetime is τ = 1/(2π × width). These are the optical modes at Γ. The rule fails for a mode that is wider than its frequency, and overstates the isotopes' width in a flat branch. No separate long-range electric term is added to the phonons, so the splitting of longitudinal from transverse optical modes is missing at Γ and rough near it.

| Mode | THz | Width at 100 K | 300 K | 600 K | From isotopes | Lifetime at 300 K (ps) |
| --- | --- | --- | --- | --- | --- | --- |
| 4 | 0.47 | 0.3560 | overdamped | overdamped | 0.0000 | overdamped |
| 5 | 0.56 | 0.3518 | overdamped | overdamped | 0.0000 | overdamped |
| 6 | 0.72 | 0.1282 | 0.3989 | overdamped | 0.0001 | 0.399 |
| 7 | 0.76 | 0.1250 | 0.3840 | overdamped | 0.0001 | 0.414 |
| 8 | 0.79 | 0.3049 | overdamped | overdamped | 0.0001 | overdamped |
| 9 | 0.81 | 0.2642 | 0.8099 | overdamped | 0.0002 | 0.196 |
| 10 | 0.91 | 0.2663 | 0.8108 | overdamped | 0.0001 | 0.196 |
| 11 | 0.93 | 0.1490 | 0.4570 | 0.9161 | 0.0001 | 0.348 |
| 12 | 0.97 | 0.1760 | 0.5408 | overdamped | 0.0001 | 0.294 |
| 13 | 0.99 | 0.1167 | 0.3621 | 0.7267 | 0.0002 | 0.439 |
| 14 | 1.06 | 0.1350 | 0.4162 | 0.8348 | 0.0001 | 0.382 |
| 15 | 1.08 | 0.1114 | 0.3434 | 0.6888 | 0.0003 | 0.463 |
| 16 | 1.12 | 0.1313 | 0.4038 | 0.8096 | 0.0002 | 0.394 |
| 17 | 1.14 | 0.0834 | 0.2598 | 0.5217 | 0.0002 | 0.612 |
| 18 | 1.17 | 0.1627 | 0.4969 | 0.9956 | 0.0003 | 0.320 |
| 19 | 1.18 | 0.1764 | 0.5405 | 1.0833 | 0.0001 | 0.294 |
| 20 | 1.22 | 0.1660 | 0.5080 | 1.0181 | 0.0002 | 0.313 |
| 21 | 1.24 | 0.1384 | 0.4248 | 0.8516 | 0.0003 | 0.374 |
| 22 | 1.29 | 0.1941 | 0.5932 | 1.1887 | 0.0002 | 0.268 |
| 23 | 1.32 | 0.1356 | 0.4170 | 0.8363 | 0.0001 | 0.382 |
| 24 | 1.34 | 0.2504 | 0.7620 | overdamped | 0.0004 | 0.209 |
| 25 | 1.37 | 0.1638 | 0.5021 | 1.0064 | 0.0002 | 0.317 |
| 26 | 1.38 | 0.2777 | 0.8438 | overdamped | 0.0003 | 0.189 |
| 27 | 1.42 | 0.2263 | 0.6866 | 1.3750 | 0.0003 | 0.232 |
| 28 | 1.45 | 0.0724 | 0.2252 | 0.4522 | 0.0002 | 0.706 |
| 29 | 1.47 | 0.2453 | 0.7445 | overdamped | 0.0003 | 0.214 |
| 30 | 1.48 | 0.1171 | 0.3601 | 0.7221 | 0.0004 | 0.441 |
| 31 | 1.51 | 0.0874 | 0.2738 | 0.5501 | 0.0004 | 0.581 |
| 32 | 1.56 | 0.1136 | 0.3507 | 0.7035 | 0.0004 | 0.453 |
| 33 | 1.57 | 0.1150 | 0.3573 | 0.7172 | 0.0005 | 0.445 |
| 34 | 1.58 | 0.0951 | 0.2965 | 0.5955 | 0.0004 | 0.536 |
| 35 | 1.60 | 0.1188 | 0.3647 | 0.7313 | 0.0002 | 0.436 |
| 36 | 1.64 | 0.1160 | 0.3573 | 0.7167 | 0.0005 | 0.445 |
| 37 | 1.68 | 0.1979 | 0.6028 | 1.2076 | 0.0003 | 0.264 |
| 38 | 1.68 | 0.2412 | 0.7312 | 1.4641 | 0.0004 | 0.218 |
| 39 | 1.69 | 0.0731 | 0.2291 | 0.4603 | 0.0003 | 0.694 |
| 40 | 1.72 | 0.1984 | 0.6053 | 1.2129 | 0.0004 | 0.263 |
| 41 | 1.74 | 0.1369 | 0.4243 | 0.8515 | 0.0006 | 0.375 |
| 42 | 1.78 | 0.1390 | 0.4267 | 0.8556 | 0.0007 | 0.372 |
| 43 | 1.80 | 0.1727 | 0.5262 | 1.0544 | 0.0006 | 0.302 |
| 44 | 1.82 | 0.1816 | 0.5541 | 1.1104 | 0.0007 | 0.287 |
| 45 | 1.86 | 0.1142 | 0.3507 | 0.7032 | 0.0004 | 0.453 |
| 46 | 1.89 | 0.1217 | 0.3734 | 0.7487 | 0.0008 | 0.425 |
| 47 | 1.90 | 0.1620 | 0.4947 | 0.9913 | 0.0007 | 0.321 |
| 48 | 1.92 | 0.0818 | 0.2553 | 0.5127 | 0.0005 | 0.622 |
| 49 | 1.98 | 0.0985 | 0.3074 | 0.6176 | 0.0006 | 0.517 |
| 50 | 2.00 | 0.1214 | 0.3737 | 0.7496 | 0.0009 | 0.425 |
| 51 | 2.01 | 0.0980 | 0.3032 | 0.6084 | 0.0005 | 0.524 |
| 52 | 2.05 | 0.2008 | 0.6102 | 1.2222 | 0.0008 | 0.260 |
| 53 | 2.06 | 0.1342 | 0.4102 | 0.8221 | 0.0007 | 0.387 |
| 54 | 2.08 | 0.1227 | 0.3775 | 0.7571 | 0.0006 | 0.421 |
| 55 | 2.10 | 0.1363 | 0.4183 | 0.8388 | 0.0007 | 0.380 |
| 56 | 2.12 | 0.1695 | 0.5165 | 1.0349 | 0.0010 | 0.308 |
| 57 | 2.16 | 0.1395 | 0.4307 | 0.8641 | 0.0008 | 0.369 |
| 58 | 2.19 | 0.1523 | 0.4648 | 0.9313 | 0.0012 | 0.342 |
| 59 | 2.21 | 0.1789 | 0.5451 | 1.0922 | 0.0012 | 0.291 |
| 60 | 2.23 | 0.1467 | 0.4474 | 0.8963 | 0.0009 | 0.355 |
| 61 | 2.29 | 0.1384 | 0.4245 | 0.8511 | 0.0016 | 0.373 |
| 62 | 2.31 | 0.1234 | 0.3822 | 0.7672 | 0.0010 | 0.415 |
| 63 | 2.32 | 0.1557 | 0.4761 | 0.9542 | 0.0015 | 0.333 |
| 64 | 2.36 | 0.1449 | 0.4422 | 0.8863 | 0.0014 | 0.359 |
| 65 | 2.38 | 0.1412 | 0.4305 | 0.8627 | 0.0014 | 0.369 |
| 66 | 2.42 | 0.1954 | 0.5916 | 1.1845 | 0.0016 | 0.268 |
| 67 | 2.47 | 0.1908 | 0.5780 | 1.1576 | 0.0023 | 0.274 |
| 68 | 2.50 | 0.1327 | 0.4068 | 0.8158 | 0.0008 | 0.390 |
| 69 | 2.52 | 0.1460 | 0.4472 | 0.8966 | 0.0018 | 0.354 |
| 70 | 2.57 | 0.1388 | 0.4234 | 0.8485 | 0.0024 | 0.374 |
| 71 | 2.61 | 0.1615 | 0.4905 | 0.9825 | 0.0014 | 0.324 |
| 72 | 2.65 | 0.1401 | 0.4265 | 0.8548 | 0.0023 | 0.371 |
| 73 | 2.68 | 0.1410 | 0.4324 | 0.8671 | 0.0023 | 0.366 |
| 74 | 2.71 | 0.1379 | 0.4188 | 0.8389 | 0.0022 | 0.378 |
| 75 | 2.72 | 0.1336 | 0.4081 | 0.8182 | 0.0021 | 0.388 |
| 76 | 2.73 | 0.1652 | 0.4978 | 0.9965 | 0.0022 | 0.318 |
| 77 | 2.77 | 0.1395 | 0.4254 | 0.8525 | 0.0029 | 0.372 |
| 78 | 2.86 | 0.1495 | 0.4536 | 0.9085 | 0.0025 | 0.349 |
| 79 | 2.87 | 0.1214 | 0.3725 | 0.7470 | 0.0022 | 0.425 |
| 80 | 2.89 | 0.1400 | 0.4266 | 0.8550 | 0.0031 | 0.370 |
| 81 | 2.92 | 0.1432 | 0.4368 | 0.8756 | 0.0032 | 0.362 |
| 82 | 2.93 | 0.1378 | 0.4198 | 0.8414 | 0.0022 | 0.377 |
| 83 | 2.95 | 0.1364 | 0.4151 | 0.8319 | 0.0056 | 0.378 |
| 84 | 2.98 | 0.1557 | 0.4698 | 0.9407 | 0.0027 | 0.337 |
| 85 | 2.99 | 0.1244 | 0.3780 | 0.7574 | 0.0030 | 0.418 |
| 86 | 3.01 | 0.1133 | 0.3459 | 0.6935 | 0.0016 | 0.458 |
| 87 | 3.07 | 0.1274 | 0.3877 | 0.7770 | 0.0034 | 0.407 |
| 88 | 3.07 | 0.1245 | 0.3789 | 0.7594 | 0.0044 | 0.415 |
| 89 | 3.08 | 0.1328 | 0.4008 | 0.8026 | 0.0046 | 0.393 |
| 90 | 3.11 | 0.1225 | 0.3723 | 0.7461 | 0.0023 | 0.425 |
| 91 | 3.14 | 0.1266 | 0.3816 | 0.7640 | 0.0025 | 0.414 |
| 92 | 3.15 | 0.1362 | 0.4108 | 0.8223 | 0.0039 | 0.384 |
| 93 | 3.15 | 0.1251 | 0.3783 | 0.7576 | 0.0032 | 0.417 |
| 94 | 3.20 | 0.1297 | 0.3947 | 0.7911 | 0.0024 | 0.401 |
| 95 | 3.21 | 0.1186 | 0.3598 | 0.7209 | 0.0031 | 0.439 |
| 96 | 3.25 | 0.1369 | 0.4127 | 0.8261 | 0.0033 | 0.383 |
| 97 | 3.27 | 0.1429 | 0.4287 | 0.8578 | 0.0045 | 0.367 |
| 98 | 3.29 | 0.1169 | 0.3546 | 0.7104 | 0.0037 | 0.444 |
| 99 | 3.31 | 0.1214 | 0.3667 | 0.7345 | 0.0038 | 0.430 |
| 100 | 3.36 | 0.1282 | 0.3850 | 0.7705 | 0.0054 | 0.408 |
| 101 | 3.38 | 0.1510 | 0.4529 | 0.9062 | 0.0038 | 0.349 |
| 102 | 3.41 | 0.1321 | 0.3944 | 0.7889 | 0.0034 | 0.400 |
| 103 | 3.41 | 0.1263 | 0.3809 | 0.7627 | 0.0038 | 0.414 |
| 104 | 3.46 | 0.1190 | 0.3561 | 0.7126 | 0.0040 | 0.442 |
| 105 | 3.48 | 0.1051 | 0.3168 | 0.6343 | 0.0032 | 0.497 |
| 106 | 3.50 | 0.1501 | 0.4468 | 0.8934 | 0.0042 | 0.353 |
| 107 | 3.52 | 0.1340 | 0.3989 | 0.7977 | 0.0050 | 0.394 |
| 108 | 3.56 | 0.1414 | 0.4202 | 0.8401 | 0.0047 | 0.375 |
| 109 | 3.59 | 0.1055 | 0.3162 | 0.6328 | 0.0060 | 0.494 |
| 110 | 3.63 | 0.1255 | 0.3769 | 0.7544 | 0.0047 | 0.417 |
| 111 | 3.67 | 0.1262 | 0.3766 | 0.7533 | 0.0051 | 0.417 |
| 112 | 3.68 | 0.0982 | 0.2966 | 0.5941 | 0.0063 | 0.525 |
| 113 | 3.70 | 0.1065 | 0.3207 | 0.6422 | 0.0050 | 0.489 |
| 114 | 3.76 | 0.1027 | 0.3093 | 0.6193 | 0.0039 | 0.508 |
| 115 | 3.80 | 0.1364 | 0.4060 | 0.8119 | 0.0045 | 0.388 |
| 116 | 3.88 | 0.1386 | 0.4084 | 0.8159 | 0.0027 | 0.387 |
| 117 | 3.93 | 0.1328 | 0.3914 | 0.7820 | 0.0065 | 0.400 |
| 118 | 3.95 | 0.1299 | 0.3846 | 0.7687 | 0.0064 | 0.407 |
| 119 | 3.99 | 0.1411 | 0.4236 | 0.8479 | 0.0040 | 0.372 |
| 120 | 4.03 | 0.1230 | 0.3667 | 0.7336 | 0.0057 | 0.427 |
| 121 | 4.05 | 0.1519 | 0.4430 | 0.8838 | 0.0100 | 0.351 |
| 122 | 4.10 | 0.1295 | 0.3819 | 0.7629 | 0.0070 | 0.409 |
| 123 | 4.11 | 0.1040 | 0.3147 | 0.6308 | 0.0066 | 0.495 |
| 124 | 4.17 | 0.1358 | 0.4000 | 0.7991 | 0.0064 | 0.392 |
| 125 | 4.20 | 0.1335 | 0.3930 | 0.7851 | 0.0061 | 0.399 |
| 126 | 4.21 | 0.1511 | 0.4354 | 0.8675 | 0.0088 | 0.358 |
| 127 | 4.31 | 0.1095 | 0.3232 | 0.6458 | 0.0119 | 0.475 |
| 128 | 4.40 | 0.0991 | 0.2966 | 0.5939 | 0.0196 | 0.503 |
| 129 | 4.45 | 0.2173 | 0.6778 | 1.3632 | 0.0013 | 0.234 |
| 130 | 4.53 | 0.1392 | 0.4176 | 0.8363 | 0.0081 | 0.374 |
| 131 | 4.59 | 0.1092 | 0.3238 | 0.6473 | 0.0089 | 0.478 |
| 132 | 4.77 | 0.1395 | 0.4080 | 0.8146 | 0.0068 | 0.384 |
| 133 | 4.81 | 0.1242 | 0.3662 | 0.7318 | 0.0034 | 0.431 |
| 134 | 4.86 | 0.1268 | 0.3732 | 0.7457 | 0.0029 | 0.423 |
| 135 | 5.08 | 0.1712 | 0.5218 | 1.0469 | 0.0013 | 0.304 |
| 136 | 5.23 | 0.1409 | 0.4237 | 0.8486 | 0.0011 | 0.375 |
| 137 | 5.43 | 0.1421 | 0.4347 | 0.8726 | 0.0035 | 0.363 |
| 138 | 5.44 | 0.1488 | 0.4471 | 0.8959 | 0.0056 | 0.352 |
| 139 | 5.61 | 0.1228 | 0.3549 | 0.7077 | 0.0055 | 0.442 |
| 140 | 5.66 | 0.1246 | 0.3669 | 0.7333 | 0.0070 | 0.426 |
| 141 | 5.71 | 0.1283 | 0.3669 | 0.7309 | 0.0028 | 0.430 |
| 142 | 5.76 | 0.1444 | 0.4325 | 0.8661 | 0.0102 | 0.360 |
| 143 | 5.84 | 0.1191 | 0.3342 | 0.6641 | 0.0022 | 0.473 |
| 144 | 5.94 | 0.1401 | 0.4150 | 0.8301 | 0.0296 | 0.358 |
| 145 | 6.03 | 0.0981 | 0.3001 | 0.6021 | 0.0096 | 0.514 |
| 146 | 6.13 | 0.2676 | 0.7625 | 1.5184 | 0.0224 | 0.203 |
| 147 | 6.17 | 0.1357 | 0.3997 | 0.7988 | 0.0097 | 0.389 |
| 148 | 6.25 | 0.0799 | 0.2307 | 0.4600 | 0.0054 | 0.674 |
| 149 | 6.30 | 0.0961 | 0.2771 | 0.5524 | 0.0080 | 0.558 |
| 150 | 6.36 | 0.0989 | 0.2852 | 0.5686 | 0.0050 | 0.548 |
| 151 | 6.42 | 0.1810 | 0.5141 | 1.0234 | 0.0338 | 0.290 |
| 152 | 6.49 | 0.2133 | 0.6016 | 1.1965 | 0.0057 | 0.262 |
| 153 | 6.91 | 0.1332 | 0.3725 | 0.7400 | 0.0560 | 0.371 |
| 154 | 6.94 | 0.1173 | 0.3416 | 0.6817 | 0.0141 | 0.447 |
| 155 | 6.96 | 0.0932 | 0.2618 | 0.5204 | 0.0255 | 0.554 |
| 156 | 7.01 | 0.0891 | 0.2485 | 0.4936 | 0.0069 | 0.623 |
| 157 | 7.04 | 0.1363 | 0.3836 | 0.7626 | 0.0526 | 0.365 |
| 158 | 7.14 | 0.1711 | 0.4884 | 0.9726 | 0.0261 | 0.309 |
| 159 | 7.17 | 0.1199 | 0.3437 | 0.6847 | 0.0109 | 0.449 |
| 160 | 7.21 | 0.0882 | 0.2534 | 0.5051 | 0.0184 | 0.585 |
| 161 | 7.26 | 0.1539 | 0.4320 | 0.8586 | 0.0189 | 0.353 |
| 162 | 7.46 | 0.1096 | 0.3119 | 0.6208 | 0.0149 | 0.487 |
| 163 | 7.53 | 0.0886 | 0.2531 | 0.5039 | 0.0432 | 0.537 |
| 164 | 7.55 | 0.0537 | 0.1522 | 0.3027 | 0.0361 | 0.845 |
| 165 | 7.66 | 0.0752 | 0.2062 | 0.4086 | 0.0343 | 0.662 |
| 166 | 7.72 | 0.0953 | 0.2635 | 0.5226 | 0.0076 | 0.587 |
| 167 | 7.73 | 0.1176 | 0.3294 | 0.6543 | 0.0106 | 0.468 |
| 168 | 7.79 | 0.2044 | 0.5691 | 1.1297 | 0.0368 | 0.263 |
| 169 | 7.81 | 0.1076 | 0.2941 | 0.5825 | 0.0101 | 0.523 |
| 170 | 7.92 | 0.1073 | 0.2950 | 0.5846 | 0.0160 | 0.512 |
| 171 | 7.99 | 0.1475 | 0.3894 | 0.7679 | 0.0155 | 0.393 |
| 172 | 8.03 | 0.1403 | 0.3692 | 0.7278 | 0.0179 | 0.411 |
| 173 | 8.11 | 0.1625 | 0.4170 | 0.8196 | 0.0168 | 0.367 |
| 174 | 8.13 | 0.1726 | 0.4437 | 0.8724 | 0.0254 | 0.339 |
| 175 | 8.26 | 0.1522 | 0.4021 | 0.7929 | 0.0162 | 0.381 |
| 176 | 8.40 | 0.1173 | 0.3087 | 0.6084 | 0.0203 | 0.484 |
| 177 | 8.42 | 0.0717 | 0.1918 | 0.3789 | 0.0405 | 0.685 |
| 178 | 8.43 | 0.0965 | 0.2578 | 0.5092 | 0.0484 | 0.520 |
| 179 | 8.57 | 0.1535 | 0.3888 | 0.7628 | 0.0396 | 0.372 |
| 180 | 9.00 | 0.0721 | 0.1851 | 0.3635 | 0.0211 | 0.772 |

Over the whole mesh at 300 K, with the branches numbered by frequency and the means weighted by heat capacity:

| Branch | Mean THz | Heat capacity (kJ/(m³ K)) | Mean speed (km/s) | Mean width (THz) | Particle conductivity (mW/(m K)) |
| --- | --- | --- | --- | --- | --- |
| 1 | 0.42 | 7.7 | 0.731 | overdamped | 1.2 |
| 2 | 0.55 | 7.7 | 0.717 | overdamped | 1.4 |
| 3 | 0.61 | 7.7 | 0.656 | 0.5066 | 0.7 |
| 4 | 0.68 | 7.8 | 0.454 | 0.5891 | 0.2 |
| 5 | 0.73 | 7.8 | 0.412 | 0.5937 | 0.2 |
| 6 | 0.77 | 7.8 | 0.345 | 0.6116 | 0.2 |
| 7 | 0.81 | 7.8 | 0.380 | 0.7048 | 0.1 |
| 8 | 0.85 | 7.8 | 0.324 | 0.6209 | 0.1 |
| 9 | 0.89 | 7.8 | 0.376 | 0.5486 | 0.2 |
| 10 | 0.93 | 7.8 | 0.395 | 0.5087 | 0.2 |
| 11 | 0.97 | 7.8 | 0.289 | 0.4689 | 0.1 |
| 12 | 1.00 | 7.8 | 0.291 | 0.4156 | 0.1 |
| 13 | 1.03 | 7.8 | 0.256 | 0.4276 | 0.1 |
| 14 | 1.06 | 7.8 | 0.243 | 0.4104 | 0.1 |
| 15 | 1.09 | 7.8 | 0.220 | 0.4103 | 0.1 |
| 16 | 1.12 | 7.8 | 0.241 | 0.4202 | 0.1 |
| 17 | 1.15 | 7.8 | 0.237 | 0.4420 | 0.1 |
| 18 | 1.17 | 7.8 | 0.252 | 0.4253 | 0.1 |
| 19 | 1.20 | 7.8 | 0.212 | 0.4713 | 0.1 |
| 20 | 1.23 | 7.8 | 0.234 | 0.4623 | 0.1 |
| 21 | 1.26 | 7.8 | 0.206 | 0.4502 | 0.1 |
| 22 | 1.28 | 7.8 | 0.245 | 0.4510 | 0.1 |
| 23 | 1.31 | 7.8 | 0.224 | 0.5550 | 0.0 |
| 24 | 1.33 | 7.7 | 0.233 | 0.5239 | 0.1 |
| 25 | 1.36 | 7.7 | 0.193 | 0.5434 | 0.0 |
| 26 | 1.39 | 7.7 | 0.209 | 0.5733 | 0.0 |
| 27 | 1.41 | 7.7 | 0.194 | 0.6176 | 0.0 |
| 28 | 1.44 | 7.7 | 0.248 | 0.5359 | 0.1 |
| 29 | 1.46 | 7.7 | 0.212 | 0.5527 | 0.0 |
| 30 | 1.48 | 7.7 | 0.192 | 0.4867 | 0.0 |
| 31 | 1.51 | 7.7 | 0.207 | 0.5012 | 0.0 |
| 32 | 1.54 | 7.7 | 0.234 | 0.5169 | 0.1 |
| 33 | 1.56 | 7.7 | 0.204 | 0.4659 | 0.0 |
| 34 | 1.58 | 7.7 | 0.183 | 0.4831 | 0.0 |
| 35 | 1.61 | 7.7 | 0.205 | 0.4493 | 0.0 |
| 36 | 1.64 | 7.7 | 0.220 | 0.4653 | 0.1 |
| 37 | 1.66 | 7.7 | 0.207 | 0.4670 | 0.1 |
| 38 | 1.69 | 7.7 | 0.223 | 0.4775 | 0.1 |
| 39 | 1.72 | 7.7 | 0.234 | 0.4804 | 0.1 |
| 40 | 1.75 | 7.7 | 0.244 | 0.4908 | 0.1 |
| 41 | 1.78 | 7.7 | 0.211 | 0.4784 | 0.0 |
| 42 | 1.80 | 7.7 | 0.248 | 0.4877 | 0.1 |
| 43 | 1.83 | 7.7 | 0.280 | 0.4667 | 0.1 |
| 44 | 1.86 | 7.7 | 0.303 | 0.4608 | 0.1 |
| 45 | 1.89 | 7.7 | 0.318 | 0.4714 | 0.1 |
| 46 | 1.92 | 7.7 | 0.344 | 0.4924 | 0.1 |
| 47 | 1.94 | 7.7 | 0.335 | 0.4708 | 0.1 |
| 48 | 1.97 | 7.7 | 0.382 | 0.4637 | 0.2 |
| 49 | 2.00 | 7.7 | 0.320 | 0.4647 | 0.1 |
| 50 | 2.03 | 7.7 | 0.329 | 0.4777 | 0.1 |
| 51 | 2.06 | 7.7 | 0.323 | 0.4880 | 0.1 |
| 52 | 2.09 | 7.7 | 0.374 | 0.4738 | 0.2 |
| 53 | 2.12 | 7.7 | 0.316 | 0.4727 | 0.1 |
| 54 | 2.15 | 7.7 | 0.354 | 0.4790 | 0.1 |
| 55 | 2.18 | 7.7 | 0.405 | 0.4759 | 0.2 |
| 56 | 2.22 | 7.7 | 0.337 | 0.4696 | 0.1 |
| 57 | 2.25 | 7.7 | 0.332 | 0.4732 | 0.1 |
| 58 | 2.28 | 7.7 | 0.364 | 0.4538 | 0.1 |
| 59 | 2.30 | 7.7 | 0.357 | 0.4697 | 0.1 |
| 60 | 2.33 | 7.7 | 0.382 | 0.4581 | 0.2 |
| 61 | 2.36 | 7.7 | 0.376 | 0.4540 | 0.2 |
| 62 | 2.39 | 7.7 | 0.339 | 0.4437 | 0.1 |
| 63 | 2.41 | 7.7 | 0.391 | 0.4309 | 0.2 |
| 64 | 2.44 | 7.7 | 0.312 | 0.4375 | 0.1 |
| 65 | 2.47 | 7.7 | 0.369 | 0.4394 | 0.2 |
| 66 | 2.49 | 7.7 | 0.354 | 0.4419 | 0.1 |
| 67 | 2.52 | 7.7 | 0.326 | 0.4396 | 0.1 |
| 68 | 2.55 | 7.7 | 0.337 | 0.4259 | 0.1 |
| 69 | 2.58 | 7.7 | 0.335 | 0.4252 | 0.1 |
| 70 | 2.61 | 7.7 | 0.389 | 0.4100 | 0.2 |
| 71 | 2.64 | 7.7 | 0.306 | 0.4230 | 0.1 |
| 72 | 2.68 | 7.7 | 0.318 | 0.4112 | 0.1 |
| 73 | 2.70 | 7.7 | 0.302 | 0.4124 | 0.1 |
| 74 | 2.74 | 7.7 | 0.243 | 0.4108 | 0.1 |
| 75 | 2.76 | 7.7 | 0.259 | 0.4033 | 0.1 |
| 76 | 2.79 | 7.7 | 0.243 | 0.4153 | 0.1 |
| 77 | 2.82 | 7.6 | 0.259 | 0.3964 | 0.1 |
| 78 | 2.84 | 7.6 | 0.251 | 0.4024 | 0.1 |
| 79 | 2.87 | 7.6 | 0.222 | 0.3949 | 0.1 |
| 80 | 2.89 | 7.6 | 0.214 | 0.3966 | 0.1 |
| 81 | 2.92 | 7.6 | 0.215 | 0.4022 | 0.1 |
| 82 | 2.94 | 7.6 | 0.213 | 0.3990 | 0.1 |
| 83 | 2.97 | 7.6 | 0.227 | 0.3915 | 0.1 |
| 84 | 2.99 | 7.6 | 0.221 | 0.3859 | 0.1 |
| 85 | 3.02 | 7.6 | 0.190 | 0.3824 | 0.0 |
| 86 | 3.05 | 7.6 | 0.227 | 0.3754 | 0.1 |
| 87 | 3.07 | 7.6 | 0.233 | 0.3780 | 0.1 |
| 88 | 3.09 | 7.6 | 0.234 | 0.3745 | 0.1 |
| 89 | 3.12 | 7.6 | 0.238 | 0.3793 | 0.1 |
| 90 | 3.15 | 7.6 | 0.254 | 0.3787 | 0.1 |
| 91 | 3.17 | 7.6 | 0.237 | 0.3824 | 0.1 |
| 92 | 3.20 | 7.6 | 0.259 | 0.3878 | 0.1 |
| 93 | 3.22 | 7.6 | 0.248 | 0.3967 | 0.1 |
| 94 | 3.25 | 7.6 | 0.236 | 0.3991 | 0.1 |
| 95 | 3.28 | 7.6 | 0.251 | 0.3986 | 0.1 |
| 96 | 3.30 | 7.6 | 0.216 | 0.4077 | 0.1 |
| 97 | 3.32 | 7.6 | 0.209 | 0.3999 | 0.1 |
| 98 | 3.35 | 7.6 | 0.233 | 0.3836 | 0.1 |
| 99 | 3.37 | 7.6 | 0.250 | 0.3932 | 0.1 |
| 100 | 3.40 | 7.6 | 0.249 | 0.3812 | 0.1 |
| 101 | 3.43 | 7.6 | 0.221 | 0.3843 | 0.1 |
| 102 | 3.46 | 7.6 | 0.250 | 0.3899 | 0.1 |
| 103 | 3.49 | 7.6 | 0.290 | 0.3847 | 0.1 |
| 104 | 3.52 | 7.6 | 0.291 | 0.3946 | 0.1 |
| 105 | 3.55 | 7.6 | 0.278 | 0.3931 | 0.1 |
| 106 | 3.57 | 7.6 | 0.323 | 0.3982 | 0.1 |
| 107 | 3.60 | 7.6 | 0.266 | 0.4016 | 0.1 |
| 108 | 3.64 | 7.6 | 0.301 | 0.4046 | 0.1 |
| 109 | 3.66 | 7.6 | 0.273 | 0.3794 | 0.1 |
| 110 | 3.69 | 7.6 | 0.240 | 0.3920 | 0.1 |
| 111 | 3.73 | 7.6 | 0.313 | 0.3842 | 0.1 |
| 112 | 3.76 | 7.5 | 0.263 | 0.3933 | 0.1 |
| 113 | 3.79 | 7.5 | 0.276 | 0.3895 | 0.1 |
| 114 | 3.83 | 7.5 | 0.296 | 0.3910 | 0.1 |
| 115 | 3.86 | 7.5 | 0.272 | 0.3964 | 0.1 |
| 116 | 3.90 | 7.5 | 0.259 | 0.4024 | 0.1 |
| 117 | 3.94 | 7.5 | 0.289 | 0.4068 | 0.1 |
| 118 | 3.97 | 7.5 | 0.244 | 0.4112 | 0.1 |
| 119 | 4.00 | 7.5 | 0.275 | 0.4064 | 0.1 |
| 120 | 4.04 | 7.5 | 0.245 | 0.3979 | 0.1 |
| 121 | 4.07 | 7.5 | 0.247 | 0.3942 | 0.1 |
| 122 | 4.11 | 7.5 | 0.228 | 0.4067 | 0.1 |
| 123 | 4.15 | 7.5 | 0.233 | 0.3944 | 0.1 |
| 124 | 4.20 | 7.5 | 0.317 | 0.3778 | 0.1 |
| 125 | 4.24 | 7.5 | 0.320 | 0.3705 | 0.2 |
| 126 | 4.28 | 7.5 | 0.385 | 0.3562 | 0.3 |
| 127 | 4.34 | 7.5 | 0.388 | 0.3338 | 0.3 |
| 128 | 4.40 | 7.5 | 0.494 | 0.3329 | 0.5 |
| 129 | 4.49 | 7.5 | 0.609 | 0.3822 | 0.5 |
| 130 | 4.55 | 7.4 | 0.452 | 0.4025 | 0.3 |
| 131 | 4.61 | 7.4 | 0.644 | 0.4133 | 0.5 |
| 132 | 4.67 | 7.4 | 0.592 | 0.4531 | 0.4 |
| 133 | 4.77 | 7.4 | 0.510 | 0.3949 | 0.3 |
| 134 | 4.83 | 7.4 | 0.603 | 0.4030 | 0.5 |
| 135 | 4.94 | 7.4 | 0.797 | 0.4751 | 0.9 |
| 136 | 5.05 | 7.4 | 0.889 | 0.5276 | 1.4 |
| 137 | 5.19 | 7.3 | 1.490 | 0.4351 | 3.1 |
| 138 | 5.26 | 7.3 | 1.257 | 0.4026 | 2.4 |
| 139 | 5.38 | 7.3 | 0.842 | 0.4125 | 1.1 |
| 140 | 5.47 | 7.3 | 1.344 | 0.3775 | 2.5 |
| 141 | 5.52 | 7.3 | 1.024 | 0.3733 | 2.0 |
| 142 | 5.59 | 7.3 | 0.954 | 0.3743 | 1.7 |
| 143 | 5.65 | 7.3 | 0.896 | 0.3818 | 1.5 |
| 144 | 5.75 | 7.3 | 0.523 | 0.4637 | 0.3 |
| 145 | 5.84 | 7.2 | 0.503 | 0.4423 | 0.3 |
| 146 | 5.92 | 7.2 | 0.871 | 0.5326 | 0.8 |
| 147 | 5.98 | 7.2 | 0.775 | 0.4832 | 0.9 |
| 148 | 6.09 | 7.2 | 0.991 | 0.4285 | 1.8 |
| 149 | 6.16 | 7.2 | 0.890 | 0.4256 | 1.2 |
| 150 | 6.24 | 7.2 | 0.623 | 0.4240 | 0.4 |
| 151 | 6.32 | 7.1 | 0.322 | 0.3965 | 0.1 |
| 152 | 6.44 | 7.1 | 0.236 | 0.5359 | 0.1 |
| 153 | 6.72 | 7.1 | 0.658 | 0.5150 | 0.5 |
| 154 | 6.83 | 7.0 | 0.232 | 0.4678 | 0.1 |
| 155 | 6.93 | 7.0 | 0.528 | 0.4147 | 0.3 |
| 156 | 6.97 | 7.0 | 0.326 | 0.3638 | 0.1 |
| 157 | 7.04 | 7.0 | 0.306 | 0.3819 | 0.1 |
| 158 | 7.10 | 7.0 | 0.241 | 0.3758 | 0.1 |
| 159 | 7.19 | 7.0 | 0.303 | 0.3637 | 0.1 |
| 160 | 7.26 | 7.0 | 0.315 | 0.3310 | 0.1 |
| 161 | 7.35 | 6.9 | 0.276 | 0.3320 | 0.1 |
| 162 | 7.42 | 6.9 | 0.406 | 0.3383 | 0.2 |
| 163 | 7.49 | 6.9 | 0.310 | 0.3130 | 0.2 |
| 164 | 7.55 | 6.9 | 0.349 | 0.3232 | 0.2 |
| 165 | 7.61 | 6.9 | 0.257 | 0.3304 | 0.1 |
| 166 | 7.66 | 6.9 | 0.279 | 0.3403 | 0.1 |
| 167 | 7.82 | 6.8 | 0.618 | 0.3850 | 0.5 |
| 168 | 7.98 | 6.8 | 0.722 | 0.3693 | 0.6 |
| 169 | 8.05 | 6.8 | 0.754 | 0.3518 | 0.7 |
| 170 | 8.11 | 6.8 | 0.709 | 0.3670 | 0.6 |
| 171 | 8.16 | 6.8 | 0.633 | 0.3730 | 0.5 |
| 172 | 8.23 | 6.7 | 0.597 | 0.4411 | 0.3 |
| 173 | 8.29 | 6.7 | 0.619 | 0.3926 | 0.4 |
| 174 | 8.35 | 6.7 | 0.707 | 0.4638 | 0.5 |
| 175 | 8.44 | 6.7 | 0.547 | 0.4227 | 0.3 |
| 176 | 8.49 | 6.7 | 0.487 | 0.3813 | 0.3 |
| 177 | 8.56 | 6.7 | 0.596 | 0.3809 | 0.4 |
| 178 | 8.69 | 6.6 | 0.764 | 0.4789 | 0.5 |
| 179 | 8.89 | 6.6 | 1.130 | 0.2767 | 2.0 |
| 180 | 9.13 | 6.5 | 0.509 | 0.2874 | 0.3 |

The heat capacity comes to 1.35 MJ/(m³ K), and the last column to 0.0513 W/(m K). The mean mode moves at 0.38 km/s. Weighted by the particle conductivity, the median speed is 1.10 km/s, the median lifetime 0.44 ps and the median mean free path 0.46 nm.

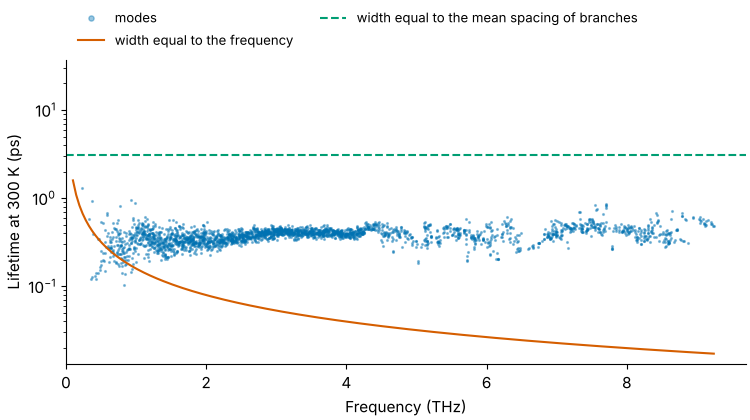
The lifetimes at 300 K of 2,500 modes of S1114, picked at random from the mesh's distinct wave vectors. Modes below the dashed line overlap their neighbours, as do some above it where branches crowd. Below the solid line a mode would hardly oscillate, and 39 of those drawn lie there.

#### The conductivity

Conductivities are in W/(m K). x, y and z are the Cartesian axes in which the conventional cell's unit vectors are a = (1.000, 0.000, −0.001), b = (0.001, 1.000, 0.000), c = (0.294, 0.299, 0.908).

| T (K) | xx | yy | zz | yz | xz | xy | Mean as particles | Mean between branches | Mean in total | Width ÷ frequency, capped at 100%, mean by heat capacity |
| --- | --- | --- | --- | --- | --- | --- | --- | --- | --- | --- |
| 50 | 0.310 | 0.335 | 0.285 | −0.009 | −0.007 | 0.004 | 0.091 | 0.219 | 0.310 | 4.8% |
| 100 | 0.460 | 0.486 | 0.374 | −0.006 | −0.002 | 0.004 | 0.097 | 0.343 | 0.440 | 7.8% |
| 150 | 0.482 | 0.508 | 0.405 | −0.005 | −0.001 | 0.003 | 0.084 | 0.381 | 0.465 | 10.7% |
| 200 | 0.473 | 0.499 | 0.415 | −0.004 | 0.000 | 0.003 | 0.070 | 0.392 | 0.462 | 13.7% |
| 300 | 0.443 | 0.465 | 0.414 | −0.003 | 0.001 | 0.002 | 0.051 | 0.390 | 0.441 | 19.6% |
| 400 | 0.416 | 0.435 | 0.404 | −0.003 | 0.002 | 0.001 | 0.040 | 0.378 | 0.418 | 25.2% |
| 500 | 0.393 | 0.410 | 0.390 | −0.002 | 0.002 | 0.001 | 0.032 | 0.365 | 0.398 | 30.4% |
| 600 | 0.374 | 0.389 | 0.376 | −0.002 | 0.002 | 0.000 | 0.027 | 0.352 | 0.380 | 35.4% |
| 750 | 0.350 | 0.362 | 0.356 | −0.002 | 0.002 | 0.000 | 0.022 | 0.334 | 0.356 | 42.2% |
| 900 | 0.329 | 0.340 | 0.337 | −0.002 | 0.001 | 0.000 | 0.018 | 0.317 | 0.335 | 48.2% |

At 300 K the principal values are 0.414, 0.443 and 0.466, and the terms between branches give 88% of the mean. From 300 to 600 K the mean goes as T to the power −0.22, where particles with a classical heat capacity would give −1. The value at 50 K hangs on few modes, and is the least sure.

With the heat capacity C, the mean conductivity gives the diffusivity κ/C, which sets how fast a change of temperature spreads, and the effusivity √(κC), which sets how much heat a surface takes up.

| T (K) | κ (W/(m K)) | C (MJ/(m³ K)) | Diffusivity (mm²/s) | Effusivity (W √s/(m² K)) |
| --- | --- | --- | --- | --- |
| 100 | 0.440 | 1.06 | 0.415 | 680 |
| 300 | 0.441 | 1.35 | 0.327 | 770 |
| 600 | 0.380 | 1.39 | 0.274 | 730 |

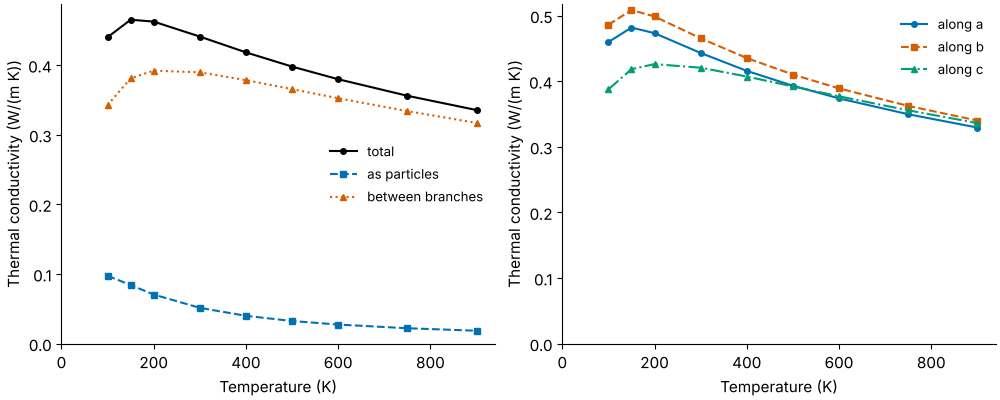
The lattice's thermal conductivity of S1114, from the first run (on a mesh, with Lorentzian lines), as the mean over directions with its two parts (left), and in total along the conventional cell's axes (right).

#### Which phonons carry it

| Frequency (THz) | Particle conductivity at 300 K (mW/(m K)) |
| --- | --- |
| 0.00 to 0.46 | 2.1 |
| 0.46 to 0.93 | 2.2 |
| 0.93 to 1.39 | 1.2 |
| 1.39 to 1.85 | 0.9 |
| 1.85 to 2.32 | 2.1 |
| 2.32 to 2.78 | 2.2 |
| 2.78 to 3.24 | 1.2 |
| 3.24 to 3.71 | 1.4 |
| 3.71 to 4.17 | 1.2 |
| 4.17 to 4.63 | 2.6 |
| 4.63 to 5.10 | 3.6 |
| 5.10 to 5.56 | 11.7 |
| 5.56 to 6.02 | 5.6 |
| 6.02 to 6.49 | 3.0 |
| 6.49 to 6.95 | 0.9 |
| 6.95 to 7.41 | 0.8 |
| 7.41 to 7.88 | 1.2 |
| 7.88 to 8.34 | 3.3 |
| 8.34 to 8.80 | 2.8 |
| 8.80 to 9.27 | 1.3 |

| Mean free path up to (nm) | Share of the particle conductivity |
| --- | --- |
| 0.060 | 0.9% |
| 0.12 | 8.0% |
| 0.24 | 26.4% |
| 0.48 | 51.5% |
| 0.96 | 77.0% |
| 1.9 | 97.5% |
| 3.9 | 97.5% |

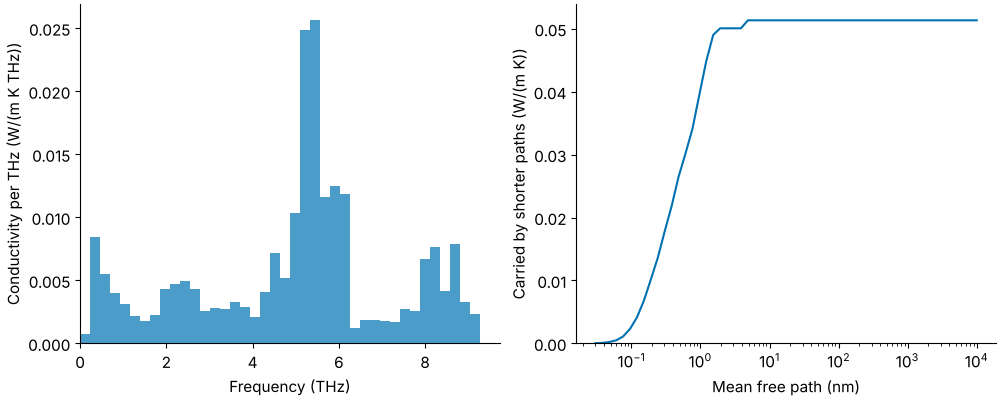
Which phonons of S1114 carry the particle part of the conductivity at 300 K, by frequency (left) and accumulated over mean free path (right). Half of it comes from under 5.2 THz, and half from paths shorter than 0.46 nm.

Walls a distance L apart add a rate of about v/L to each mode. This is the mean conductivity with them, taking the terms between branches as unchanged, beside that of an isotopically pure crystal.

| T (K) | Large crystal | L = 10 nm | L = 30 nm | L = 100 nm | L = 1,000 nm | No isotopes |
| --- | --- | --- | --- | --- | --- | --- |
| 100 | 0.440 | 0.426 | 0.434 | 0.438 | 0.440 | 0.444 |
| 300 | 0.441 | 0.438 | 0.440 | 0.441 | 0.441 | 0.442 |
| 600 | 0.380 | 0.379 | 0.379 | 0.380 | 0.380 | 0.380 |

#### Convergence

At 300 K, as means over directions in W/(m K):

| Run | Wave vectors | Range of the constants (Å) | As particles | Between branches | Total |
| --- | --- | --- | --- | --- | --- |
| Main | 75 | 6.77 | 0.051 | 0.390 | 0.441 |
| Coarser mesh | 32 | 6.77 | 0.038 | 0.397 | 0.435 |
| Coarser mesh and shorter range | 32 | 5.56 | 0.038 | 0.397 | 0.435 |

The runs' differences give an error bar on the mean at 300 K. Where the finer mesh gives more, what a mesh misses is taken to go as its spacing.

| Source | Arithmetic | Change (W/(m K)) |
| --- | --- | --- |
| Mesh, carried on to an endless one | (0.441 − 0.435)/(∛(75/32) − 1) | 0.018 |
| Range of the constants | 0.435 − 0.435 | 0.000 |

The root of the sum of their squares is 0.018 W/(m K).

A finite mesh misses the longest sound waves, and relaxation times treat collisions that keep the crystal momentum as if they resisted the flow. Both tend to make the value too low, and leaving out four-phonon scattering and defects makes it too high.

### The polymorph's values

At 300 K the mean is 0.441 ± 0.018 W/(m K). That bar is the mean's alone, and covers the mesh and the range of the third-order constants, but those constants weren't tested against DFT for S1114. It doesn't cover the harmonic supercell's size, four-phonon scattering, the shift of frequencies with temperature or defects, which may matter more.

At 300 K S1114 conducts 0.443, 0.465 and 0.420 W/(m K) along its conventional axes a, b and c. Half of its particle part comes from mean free paths under 0.46 nm, and grains of 30 nm would bring the mean down to 0.440 W/(m K).

In S1114 the modes' widths at 300 K average 20% of their frequencies, counting none as over 100%, and modes wider than their frequency hold 1.7% of the heat capacity. The theory takes the widths to be small, so the value is far rougher than its bar. In S1114 55% of the rms force at 300 K isn't harmonic, so its values at that temperature and above are rough. No separate long-range electric term is added to the phonons, so the splitting of longitudinal from transverse optical modes is missing at Γ and rough near it. The values are for a perfect crystal, and assume that the phase survives at each temperature.

The terms between branches here have Lorentzian lines, which overstate the pairs of modes that lie far apart in frequency. A rough test took the modes as damped oscillators instead, with 16 wave vectors, a small supercell and the widths found before. At 300 K it lowers the mean conductivity of S1114 by 6%, or 7% in the worst direction. So the values with Lorentzians are probably too high by about that much, which their bars don't cover.

Further known sources of error: the Lorentzian lines, which overstate the terms between branches.

## Inelastic neutron scattering of polymorph S1114

The phonons here are calculated in the learned interatomic potential that was used for the structure search.

A neutron that creates a phonon loses that phonon's energy, so the scattering at each momentum transfer Q maps the spectrum. For one mode of angular frequency ω and eigenvector e, the strength is |Σ b·exp(−Q·U·Q/2)·(Q·e)/√m|²·(n + 1)·ħ/(2ω). Σ runs over the primitive cell's N atoms, b is the natural element's coherent scattering length in pymatgen's table, U the atom's mean square displacement, m its mass and n the mode's occupation. The dynamical matrix is taken at Q with the atoms' positions in its phases, so e already holds the phase factor through which the atoms interfere. S(Q, E) is the sum of the strengths in an energy bin, averaged over the directions of Q, and divided by N and by the bin's width. Modes under 0.1 THz are left out.

### Polymorph S1114

The phonons are the learned potential's, from a supercell of 300 atoms. In each of 40 shells of Q, 0.25 1/Å thick, 100 vectors were drawn at random. The table gives S(Q, E) in thousandths of fm² per meV and atom, averaged over ranges of Q in 1/Å. Empty rows are skipped. Below the optical modes the scattering comes from few of the vectors, and is the least sure. Warming fills the low modes, but its thermal factor also weakens every one-phonon line, so the warm spectrum can lie under the cold one at high energies.

| Energy (meV) | 20 K, Q 0 to 2 | 20 K, Q 2 to 4 | 20 K, Q 4 to 6 | 20 K, Q 6 to 8 | 20 K, Q 8 to 10 | 300 K, Q 2 to 10 |
| --- | --- | --- | --- | --- | --- | --- |
| 0.0 to 1.0 | 0.9 | 18.9 | 29.5 | 93.2 | 74.3 | 195.6 |
| 1.0 to 2.0 | 18.0 | 153.7 | 365.6 | 550.3 | 753.6 | 912.1 |
| 2.0 to 3.0 | 26.6 | 245.6 | 565.0 | 988.9 | 1269.9 | 1277.8 |
| 3.0 to 4.0 | 27.7 | 284.7 | 640.5 | 1108.4 | 1481.5 | 1224.4 |
| 4.0 to 5.0 | 26.9 | 265.3 | 609.9 | 1020.1 | 1434.4 | 1019.9 |
| 5.0 to 6.0 | 25.4 | 235.7 | 558.7 | 930.7 | 1268.7 | 824.5 |
| 6.0 to 7.0 | 23.9 | 200.0 | 490.3 | 813.7 | 1132.9 | 649.0 |
| 7.0 to 8.0 | 22.2 | 172.0 | 416.2 | 682.7 | 945.3 | 491.3 |
| 8.0 to 9.0 | 20.5 | 156.7 | 383.5 | 621.0 | 863.1 | 417.1 |
| 9.0 to 10.0 | 20.8 | 149.4 | 369.6 | 622.3 | 850.9 | 384.9 |
| 10.0 to 11.0 | 20.8 | 143.5 | 356.2 | 592.0 | 821.1 | 339.7 |
| 11.0 to 12.0 | 20.7 | 142.5 | 354.6 | 613.7 | 815.3 | 322.6 |
| 12.0 to 13.0 | 21.9 | 146.8 | 374.9 | 633.3 | 842.2 | 314.9 |
| 13.0 to 14.0 | 20.9 | 139.3 | 350.0 | 584.3 | 794.0 | 284.5 |
| 14.0 to 15.0 | 17.4 | 119.1 | 296.5 | 484.4 | 667.9 | 230.6 |
| 15.0 to 15.9 | 15.7 | 100.3 | 257.9 | 435.8 | 611.2 | 196.6 |
| 15.9 to 16.9 | 13.7 | 86.8 | 216.9 | 379.9 | 521.5 | 165.3 |
| 16.9 to 17.9 | 10.3 | 63.9 | 161.1 | 274.0 | 390.7 | 121.3 |
| 17.9 to 18.9 | 5.8 | 39.6 | 107.1 | 175.1 | 253.0 | 79.8 |
| 18.9 to 19.9 | 4.6 | 32.2 | 85.4 | 151.9 | 205.1 | 68.2 |
| 19.9 to 20.9 | 2.9 | 22.1 | 54.9 | 92.6 | 133.7 | 45.0 |
| 20.9 to 21.9 | 2.7 | 19.4 | 51.6 | 83.3 | 117.3 | 40.4 |
| 21.9 to 22.9 | 3.0 | 21.5 | 54.5 | 97.3 | 139.1 | 45.3 |
| 22.9 to 23.9 | 3.6 | 23.5 | 61.0 | 106.8 | 147.2 | 48.6 |
| 23.9 to 24.9 | 4.4 | 28.6 | 69.5 | 121.7 | 178.0 | 55.9 |
| 24.9 to 25.9 | 3.2 | 20.6 | 50.9 | 90.0 | 122.7 | 40.0 |
| 25.9 to 26.9 | 3.3 | 17.6 | 47.1 | 84.2 | 122.8 | 37.8 |
| 26.9 to 27.9 | 1.1 | 6.0 | 14.4 | 27.2 | 37.3 | 11.2 |
| 27.9 to 28.9 | 3.6 | 20.7 | 51.9 | 86.1 | 128.1 | 37.6 |
| 28.9 to 29.9 | 4.7 | 24.9 | 62.3 | 106.7 | 151.6 | 43.8 |
| 29.9 to 30.9 | 4.2 | 21.5 | 53.2 | 97.4 | 135.8 | 38.9 |
| 30.9 to 31.9 | 4.9 | 24.7 | 59.1 | 108.5 | 155.9 | 41.5 |
| 31.9 to 32.9 | 2.3 | 11.1 | 29.1 | 52.9 | 72.4 | 20.3 |
| 32.9 to 33.9 | 4.1 | 20.4 | 54.0 | 98.4 | 138.0 | 36.3 |
| 33.9 to 34.9 | 4.4 | 22.1 | 55.9 | 99.3 | 142.8 | 37.6 |
| 34.9 to 35.9 | 3.4 | 18.1 | 45.4 | 83.1 | 119.8 | 32.0 |
| 35.9 to 36.9 | 1.0 | 4.8 | 13.3 | 23.0 | 34.4 | 9.3 |
| 36.9 to 37.9 | 1.0 | 5.3 | 11.4 | 23.2 | 34.2 | 8.7 |
| 37.9 to 38.9 | 0.4 | 2.1 | 3.8 | 8.1 | 12.7 | 3.1 |

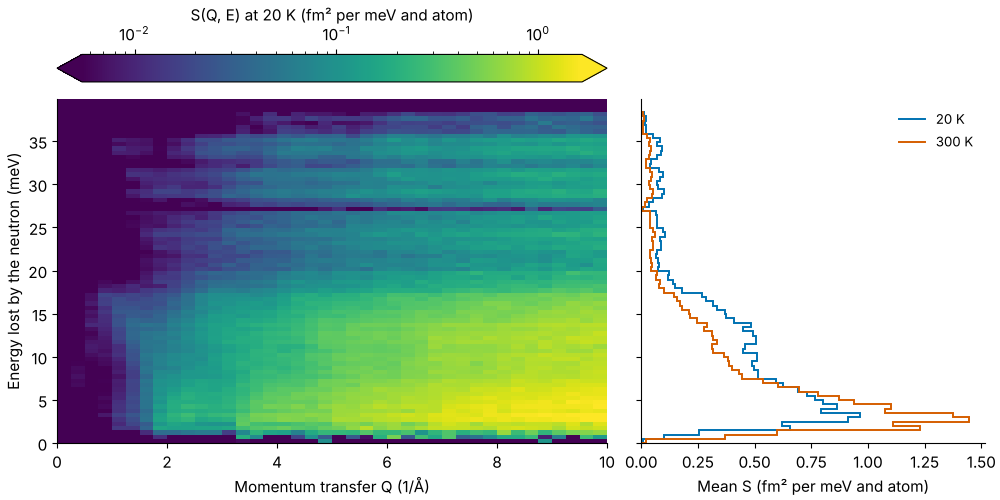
The coherent one-phonon scattering by a powder of S1114 at 20 K (left, on a logarithmic scale), and its mean over Q from 2 to 10 1/Å at two temperatures (right). The speckle comes from sampling 100 vectors in each shell of Q.

These are the peaks of the mean spectrum at 20 K. A peak is a bin, 0.50 meV wide, that stands over three combined standard errors above the dip between it and any higher one. The search starts after the first bin that lies wholly above 0.1 THz, and at most the ten highest are listed.

| Energy (meV) | THz | S (fm² per meV and atom) | Standard error of S over ten batches of directions |
| --- | --- | --- | --- |
| 3.2 | 0.78 | 0.9630 | ±0.0092 |
| 4.2 | 1.02 | 0.8639 | ±0.0091 |
| 9.7 | 2.35 | 0.5094 | ±0.0038 |
| 11.7 | 2.83 | 0.5060 | ±0.0059 |
| 13.7 | 3.31 | 0.4862 | ±0.0036 |
| 24.2 | 5.84 | 0.1052 | ±0.0018 |
| 29.2 | 7.05 | 0.0991 | ±0.0014 |
| 31.1 | 7.53 | 0.0961 | ±0.0019 |
| 34.1 | 8.25 | 0.0913 | ±0.0013 |
| 35.1 | 8.50 | 0.0833 | ±0.0016 |

### Limits

As a test, six supercells were drawn from the harmonic phonons' own distribution of displacements, with zero-point motion. This is the rms force that the harmonic constants miss in them, as a share of the whole, at the first of 100, 300 and 600 K where it passes 40%. A large share need not shift an element's mean frequency much.

| T (K) | All atoms of S1114 | Cl | Ca | Rb | Sr | Cd |
| --- | --- | --- | --- | --- | --- | --- |
| 300 | 55% | 55% | 31% | 74% | 31% | 42% |

The bars cover the sampling alone. Incoherent scattering, absorption, scattering by several phonons and the modes' widths are left out, as is which Q and E an instrument can reach. In S1114 55% of the rms force at 300 K isn't harmonic, so its values at that temperature and above are rough. No separate long-range electric term is added to the phonons, so the splitting of longitudinal from transverse optical modes is missing at Γ and rough near it. Neutrons are strongly absorbed by natural Cd, and that absorption is left out. The scattering length of Cd is complex and depends on energy, and one real number is used for it.

## Powder patterns and thermal motion of polymorph S1114

DFT here is VASP in r²SCAN+rVV10.

The phonons here are calculated in the learned interatomic potential that was used for the structure search.

A powder pattern is how a laboratory would recognise the phase. The lines' places follow from the cell by Bragg's law, λ = 2d sin θ, and their strengths from the structure factor F = Σ f·exp(−2π² g·U·g)·exp(2πi g·r), summed over the atoms. Here g is the reciprocal vector of length 1/d, r an atom's place, U its tensor of mean square displacements, and f its scattering strength. For X-rays f starts at the atomic number and falls with sin θ/λ, and for neutrons it's a fixed length, which doesn't grow with the atomic number. Both come from standard tables for neutral, natural atoms. The wavelength is set to λ = 1.5406 Å (copper Kα₁) throughout.

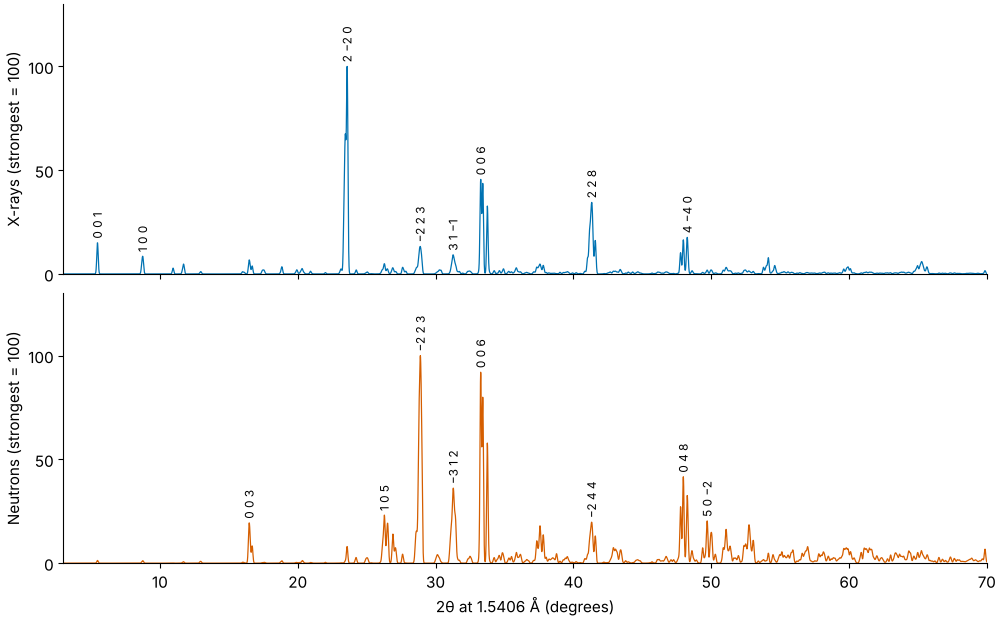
The calculated powder pattern of S1114, for X-rays (top) and neutrons (bottom). Lines are given a full width of 0.12°, and some strong peaks are labelled, in the conventional cell of S1114, by the reflection that adds the most at their top.

### Polymorph S1114

DFT's static cell, in P1, has a = 10.537, b = 10.604 and c = 17.662 Å, with α = 72.6°, β = 72.9° and γ = 89.9°. The thermal strain comes from the learned potential's phonons in twelve strained cells. To first order it is the elastic compliance times Σ E·γ/V, where E is a mode's energy with its zero-point part, γ its Grüneisen tensor and V the volume. At 300 K that gives 0.71%, 1.04% and 0.58% along a, b and c. The cell then has a = 10.612, b = 10.714 and c = 17.765 Å, with α = 72.7°, β = 73.0° and γ = 90.0°, which is 2.4% larger in volume. The fractional coordinates are left as DFT's.

#### Thermal motion

An atom of mass m has U = Σ E·e·e*/(m·ω²), averaged over the mesh's wave vectors and summed over the branches, where E is a mode's energy with its zero-point part and e the atom's part of its eigenvector. These come from the learned potential's harmonic phonons, on a mesh of 8×8×4. A finite mesh misses a little of the longest waves' motion. At 300 K the distinct sites have the following, in Å², with B = 8π²U for the mean.

| Element and Wyckoff letter | x | y | z | Least U | Middle | Greatest | Mean U | B |
| --- | --- | --- | --- | --- | --- | --- | --- | --- |
| Cl a | 0.2833 | 0.7519 | 0.0042 | 0.0153 | 0.0334 | 0.0730 | 0.0406 | 3.20 |
| Cl a | 0.2944 | 0.2536 | 0.9948 | 0.0134 | 0.0353 | 0.0711 | 0.0399 | 3.15 |
| Cl a | 0.3760 | 0.4568 | 0.6639 | 0.0132 | 0.0377 | 0.0734 | 0.0414 | 3.27 |
| Cl a | 0.3772 | 0.8796 | 0.6544 | 0.0147 | 0.0357 | 0.0934 | 0.0479 | 3.78 |
| Cl a | 0.2597 | 0.0241 | 0.4750 | 0.0163 | 0.0407 | 0.0482 | 0.0351 | 2.77 |
| Cl a | 0.0619 | 0.7677 | 0.8559 | 0.0136 | 0.0287 | 0.0502 | 0.0308 | 2.43 |
| Cl a | 0.3873 | 0.5784 | 0.8379 | 0.0137 | 0.0343 | 0.0382 | 0.0287 | 2.27 |
| Cl a | 0.8928 | 0.0867 | 0.8298 | 0.0136 | 0.0390 | 0.0517 | 0.0348 | 2.74 |
| Cl a | 0.7851 | 0.5953 | 0.8144 | 0.0145 | 0.0348 | 0.0441 | 0.0312 | 2.46 |
| Cl a | 0.2600 | 0.0967 | 0.8271 | 0.0135 | 0.0369 | 0.0826 | 0.0443 | 3.50 |
| Cl a | 0.6010 | 0.9163 | 0.8046 | 0.0134 | 0.0322 | 0.1218 | 0.0558 | 4.40 |
| Cl a | 0.3923 | 0.7177 | 0.1929 | 0.0146 | 0.0281 | 0.0955 | 0.0461 | 3.64 |
| Cl a | 0.6195 | 0.1199 | 0.3456 | 0.0146 | 0.0387 | 0.0915 | 0.0483 | 3.81 |
| Cl a | 0.6162 | 0.5340 | 0.3411 | 0.0133 | 0.0408 | 0.1019 | 0.0520 | 4.11 |
| Cl a | 0.7103 | 0.7687 | 0.9938 | 0.0139 | 0.0465 | 0.0544 | 0.0383 | 3.02 |
| Cl a | 0.7028 | 0.2422 | 0.9943 | 0.0147 | 0.0541 | 0.0651 | 0.0447 | 3.53 |
| Cl a | 0.5940 | 0.2973 | 0.8022 | 0.0138 | 0.0283 | 0.1027 | 0.0483 | 3.81 |
| Cl a | 0.4062 | 0.0672 | 0.1959 | 0.0148 | 0.0311 | 0.1777 | 0.0745 | 5.88 |
| Cl a | 0.7471 | 0.9091 | 0.1774 | 0.0162 | 0.0471 | 0.0660 | 0.0431 | 3.40 |
| Cl a | 0.2178 | 0.4241 | 0.1780 | 0.0153 | 0.0320 | 0.0924 | 0.0466 | 3.68 |
| Cl a | 0.1040 | 0.9073 | 0.1629 | 0.0144 | 0.0333 | 0.1136 | 0.0538 | 4.25 |
| Cl a | 0.5789 | 0.4159 | 0.1641 | 0.0161 | 0.0363 | 0.0614 | 0.0379 | 3.00 |
| Cl a | 0.9280 | 0.2548 | 0.1519 | 0.0148 | 0.0326 | 0.0643 | 0.0372 | 2.94 |
| Cl a | 0.7370 | 0.9726 | 0.5290 | 0.0163 | 0.0378 | 0.0441 | 0.0327 | 2.58 |
| Cl a | 0.9519 | 0.4039 | 0.6604 | 0.0140 | 0.0354 | 0.0410 | 0.0301 | 2.38 |
| Cl a | 0.9599 | 0.9367 | 0.6606 | 0.0134 | 0.0390 | 0.0456 | 0.0327 | 2.58 |
| Cl a | 0.0382 | 0.0595 | 0.3449 | 0.0132 | 0.0441 | 0.0522 | 0.0365 | 2.88 |
| Cl a | 0.0489 | 0.5969 | 0.3384 | 0.0153 | 0.0387 | 0.0550 | 0.0363 | 2.87 |
| Cl a | 0.9408 | 0.6194 | 0.1482 | 0.0146 | 0.0238 | 0.0437 | 0.0273 | 2.16 |
| Cl a | 0.7435 | 0.5001 | 0.5219 | 0.0134 | 0.0388 | 0.0471 | 0.0331 | 2.62 |
| Cl a | 0.0010 | 0.2561 | 0.4875 | 0.0144 | 0.0345 | 0.0414 | 0.0301 | 2.38 |
| Cl a | 0.5061 | 0.7658 | 0.4725 | 0.0159 | 0.0387 | 0.0656 | 0.0401 | 3.16 |
| Cl a | 0.4922 | 0.2291 | 0.5326 | 0.0157 | 0.0370 | 0.0618 | 0.0382 | 3.02 |
| Cl a | 0.9968 | 0.7410 | 0.5155 | 0.0144 | 0.0371 | 0.0434 | 0.0316 | 2.49 |
| Cl a | 0.2549 | 0.4973 | 0.4797 | 0.0134 | 0.0390 | 0.0479 | 0.0334 | 2.64 |
| Cl a | 0.0703 | 0.3869 | 0.8497 | 0.0140 | 0.0272 | 0.0476 | 0.0296 | 2.34 |
| Ca a | 0.4983 | 0.4972 | 0.5022 | 0.0134 | 0.0153 | 0.0192 | 0.0160 | 1.26 |
| Ca a | 0.3320 | 0.3372 | 0.8277 | 0.0147 | 0.0150 | 0.0161 | 0.0153 | 1.21 |
| Ca a | 0.8319 | 0.8400 | 0.8278 | 0.0147 | 0.0149 | 0.0160 | 0.0152 | 1.20 |
| Ca a | 0.8312 | 0.3345 | 0.8298 | 0.0149 | 0.0161 | 0.0165 | 0.0158 | 1.25 |
| Rb a | 0.0829 | 0.5028 | 0.9983 | 0.0226 | 0.0234 | 0.0493 | 0.0318 | 2.51 |
| Rb a | 0.9952 | 0.9594 | 0.9979 | 0.0292 | 0.0463 | 0.0965 | 0.0573 | 4.53 |
| Rb a | 0.1732 | 0.1787 | 0.6487 | 0.0312 | 0.0476 | 0.0583 | 0.0457 | 3.61 |
| Rb a | 0.4927 | 0.0013 | 0.9982 | 0.0291 | 0.0505 | 0.1917 | 0.0904 | 7.14 |
| Rb a | 0.2859 | 0.8151 | 0.3597 | 0.0247 | 0.0335 | 0.0565 | 0.0382 | 3.02 |
| Rb a | 0.3399 | 0.3313 | 0.3428 | 0.0404 | 0.0580 | 0.0898 | 0.0627 | 4.95 |
| Rb a | 0.5120 | 0.5076 | 0.9916 | 0.0247 | 0.0433 | 0.0565 | 0.0415 | 3.28 |
| Rb a | 0.8646 | 0.3403 | 0.3296 | 0.0307 | 0.0312 | 0.0688 | 0.0435 | 3.44 |
| Rb a | 0.7143 | 0.1808 | 0.6449 | 0.0245 | 0.0304 | 0.0513 | 0.0354 | 2.79 |
| Rb a | 0.6478 | 0.6645 | 0.6608 | 0.0364 | 0.0494 | 0.0589 | 0.0482 | 3.81 |
| Rb a | 0.8242 | 0.8194 | 0.3552 | 0.0381 | 0.0482 | 0.0682 | 0.0515 | 4.07 |
| Rb a | 0.1328 | 0.6601 | 0.6747 | 0.0285 | 0.0313 | 0.0538 | 0.0379 | 2.99 |
| Sr a | 0.3349 | 0.8435 | 0.8256 | 0.0157 | 0.0159 | 0.0183 | 0.0166 | 1.31 |
| Sr a | 0.6647 | 0.6628 | 0.1690 | 0.0157 | 0.0163 | 0.0239 | 0.0187 | 1.47 |
| Sr a | 0.6678 | 0.1646 | 0.1697 | 0.0153 | 0.0168 | 0.0187 | 0.0169 | 1.34 |
| Sr a | 0.1701 | 0.1611 | 0.1702 | 0.0145 | 0.0171 | 0.0220 | 0.0179 | 1.41 |
| Cd a | 0.1685 | 0.6693 | 0.1707 | 0.0152 | 0.0170 | 0.0191 | 0.0171 | 1.35 |
| Cd a | 0.5001 | 0.0003 | 0.4995 | 0.0146 | 0.0187 | 0.0213 | 0.0182 | 1.44 |
| Cd a | 0.9980 | 0.9975 | 0.5028 | 0.0142 | 0.0159 | 0.0191 | 0.0164 | 1.29 |
| Cd a | 0.9996 | 0.4999 | 0.4996 | 0.0148 | 0.0157 | 0.0158 | 0.0154 | 1.22 |

| T (K) | Mean U of Cl | Mean U of Ca | Mean U of Rb | Mean U of Sr | Mean U of Cd |
| --- | --- | --- | --- | --- | --- |
| 0 | 0.0051 | 0.0028 | 0.0042 | 0.0021 | 0.0020 |
| 100 | 0.0142 | 0.0060 | 0.0166 | 0.0062 | 0.0059 |
| 200 | 0.0268 | 0.0106 | 0.0326 | 0.0118 | 0.0113 |
| 300 | 0.0398 | 0.0156 | 0.0487 | 0.0175 | 0.0168 |
| 400 | 0.0529 | 0.0206 | 0.0648 | 0.0233 | 0.0223 |
| 600 | 0.0791 | 0.0306 | 0.0971 | 0.0348 | 0.0334 |
| 900 | 0.1184 | 0.0458 | 0.1456 | 0.0522 | 0.0500 |

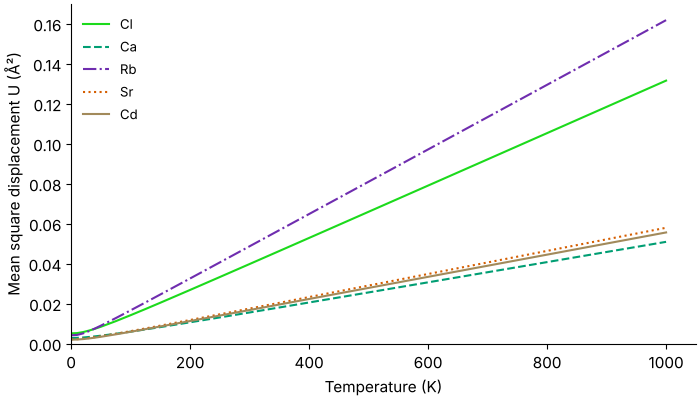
The harmonic mean square displacement along one direction in S1114, averaged over directions and over each element's atoms. What remains at 0 K is zero-point motion.

#### The strongest X-ray line, worked through

For 0 0 6, d = 2.6903 Å, so 2θ = 33.28° and sin θ/λ = 0.1859 per Å. Each element's sum is over its atoms in the calculated cell of 60, and holds their phases and thermal factors.

| Element | f (electrons) | Sum, real part | Imaginary part |
| --- | --- | --- | --- |
| Cl | 12.43 | 26.113 | −0.107 |
| Ca | 14.69 | 3.782 | −0.449 |
| Rb | 30.04 | 9.090 | −0.013 |
| Sr | 30.61 | 3.763 | 0.048 |
| Cd | 39.78 | 3.811 | 0.215 |

Adding f times each sum gives |F| = 919.9 electrons. The line's strength is |F|² times the number of equivalent reflections, 2, times the Lorentz and polarisation factor (1 + cos²2θ)/(sin²θ·cos θ) = 21.6. Neutrons have the same form without the factor 1 + cos²2θ.

#### Lines

From 2θ = 3.1° to 70°, 414 distinct reflections reach 1% of the strongest for X-rays or for neutrons. These are the 150 strongest. Reflections that overlap are listed apart.

| h k l | d (Å) | 2θ (°) | Equivalents | X-ray F (electrons) | X-ray strength (strongest = 100) | Neutron F (fm) | Neutron strength (strongest = 100) |
| --- | --- | --- | --- | --- | --- | --- | --- |
| 0 0 1 | 16.1420 | 5.47 | 2 | 84.0 | 33.7 | 7.7 | 1.4 |
| 0 1 0 | 10.1811 | 8.68 | 2 | 41.2 | 3.2 | 4.7 | 0.2 |
| 0 1 1 | 10.1556 | 8.70 | 2 | 48.3 | 4.4 | 4.3 | 0.2 |
| 1 0 0 | 10.1011 | 8.75 | 2 | 65.9 | 8.1 | 7.9 | 0.6 |
| 1 0 1 | 10.0611 | 8.78 | 2 | 68.7 | 8.7 | 8.2 | 0.6 |
| 0 0 2 | 8.0710 | 10.95 | 2 | 73.1 | 6.3 | 3.5 | 0.1 |
| 1 1 1 | 7.5412 | 11.73 | 2 | 71.5 | 5.3 | 8.7 | 0.4 |
| 1 −1 0 | 7.5375 | 11.73 | 2 | 54.1 | 3.0 | 2.0 | 0.0 |
| 0 0 3 | 5.3807 | 16.46 | 2 | 151.5 | 11.9 | 78.7 | 16.9 |
| 0 2 1 | 5.3568 | 16.54 | 2 | 119.2 | 7.3 | 61.9 | 10.3 |
| 2 0 1 | 5.3058 | 16.70 | 2 | 130.9 | 8.6 | 58.8 | 9.1 |
| 2 0 0 | 5.0505 | 17.55 | 2 | 87.6 | 3.5 | 10.3 | 0.3 |
| 2 1 2 | 4.6995 | 18.87 | 2 | 92.0 | 3.3 | 16.0 | 0.5 |
| 2 0 −1 | 4.4473 | 19.95 | 2 | 89.6 | 2.8 | 8.3 | 0.1 |
| 0 1 −3 | 4.2426 | 20.92 | 2 | 93.4 | 2.8 | 12.0 | 0.2 |
| 0 2 −2 | 3.8042 | 23.36 | 2 | 504.4 | 63.8 | 5.5 | 0.0 |
| 2 0 −2 | 3.7906 | 23.45 | 2 | 511.8 | 65.2 | 25.3 | 0.9 |
| 0 2 4 | 3.7883 | 23.46 | 2 | 517.2 | 66.5 | 11.0 | 0.2 |
| 2 2 2 | 3.7706 | 23.58 | 2 | 566.5 | 79.0 | 53.7 | 3.9 |
| 2 −2 0 | 3.7687 | 23.59 | 2 | 578.3 | 82.2 | 58.7 | 4.7 |
| 2 0 4 | 3.7654 | 23.61 | 2 | 517.0 | 65.6 | 17.1 | 0.4 |
| 1 0 −4 | 3.4051 | 26.15 | 2 | 89.4 | 1.6 | 79.0 | 6.9 |
| 1 0 5 | 3.3913 | 26.26 | 2 | 169.2 | 5.6 | 102.4 | 11.5 |
| 1 3 2 | 3.3852 | 26.31 | 2 | 80.3 | 1.3 | 89.7 | 8.8 |
| −1 3 1 | 3.3842 | 26.31 | 2 | 162.4 | 5.2 | 84.3 | 7.8 |
| 3 0 0 | 3.3670 | 26.45 | 2 | 117.5 | 2.7 | 83.8 | 7.6 |
| 3 1 2 | 3.3594 | 26.51 | 2 | 126.2 | 3.1 | 72.1 | 5.6 |
| 3 −1 1 | 3.3584 | 26.52 | 2 | 32.5 | 0.2 | 75.6 | 6.2 |
| 3 0 3 | 3.3537 | 26.56 | 2 | 83.5 | 1.3 | 90.3 | 8.8 |
| 1 −3 0 | 3.3134 | 26.89 | 2 | 94.3 | 1.7 | 80.3 | 6.8 |
| 1 3 3 | 3.3091 | 26.92 | 2 | 131.0 | 3.2 | 88.9 | 8.3 |
| 3 1 1 | 3.2939 | 27.05 | 2 | 49.5 | 0.5 | 52.5 | 2.9 |
| 3 −1 0 | 3.2913 | 27.07 | 2 | 61.6 | 0.7 | 51.6 | 2.8 |
| 3 −1 2 | 3.2847 | 27.13 | 2 | 88.5 | 1.4 | 51.5 | 2.7 |
| 0 0 5 | 3.2284 | 27.61 | 2 | 145.3 | 3.7 | 66.7 | 4.4 |
| 2 0 5 | 3.2017 | 27.84 | 2 | 128.9 | 2.9 | 10.4 | 0.1 |
| 1 −3 1 | 3.1230 | 28.56 | 2 | 125.4 | 2.6 | 105.0 | 10.3 |
| 1 3 4 | 3.1149 | 28.63 | 2 | 137.6 | 3.1 | 99.7 | 9.3 |
| 3 1 0 | 3.1099 | 28.68 | 2 | 72.4 | 0.9 | 58.1 | 3.1 |
| 2 2 −1 | 3.0991 | 28.78 | 2 | 273.9 | 12.1 | 242.4 | 54.2 |
| 3 −1 3 | 3.0951 | 28.82 | 2 | 160.9 | 4.2 | 81.3 | 6.1 |
| 3 1 4 | 3.0930 | 28.84 | 2 | 126.5 | 2.6 | 69.5 | 4.4 |
| −2 2 3 | 3.0895 | 28.88 | 2 | 290.5 | 13.5 | 248.5 | 56.6 |
| 2 −2 3 | 3.0843 | 28.93 | 2 | 286.7 | 13.1 | 234.0 | 50.0 |
| 2 2 5 | 3.0768 | 29.00 | 2 | 285.5 | 13.0 | 235.5 | 50.4 |
| 1 1 6 | 2.9596 | 30.17 | 2 | 92.6 | 1.3 | 57.8 | 2.8 |
| 1 2 −3 | 2.8791 | 31.04 | 2 | 78.3 | 0.8 | 78.3 | 4.9 |
| 1 3 −1 | 2.8732 | 31.10 | 2 | 55.3 | 0.4 | 80.8 | 5.2 |
| 1 −2 4 | 2.8703 | 31.13 | 2 | 135.3 | 2.5 | 80.6 | 5.2 |
| −1 2 5 | 2.8683 | 31.16 | 2 | 64.4 | 0.6 | 70.2 | 3.9 |
| 1 −3 2 | 2.8671 | 31.17 | 2 | 139.3 | 2.6 | 60.9 | 2.9 |
| −1 3 4 | 2.8623 | 31.22 | 2 | 168.5 | 3.9 | 87.1 | 6.0 |
| 1 2 6 | 2.8605 | 31.24 | 2 | 122.9 | 2.0 | 73.3 | 4.3 |
| 3 1 −1 | 2.8594 | 31.26 | 2 | 237.5 | 7.6 | 103.9 | 8.5 |
| 1 3 5 | 2.8574 | 31.28 | 2 | 67.1 | 0.6 | 71.3 | 4.0 |
| −3 1 2 | 2.8554 | 31.30 | 2 | 155.4 | 3.3 | 117.6 | 10.9 |
| 3 2 1 | 2.8530 | 31.33 | 2 | 207.5 | 5.8 | 113.6 | 10.1 |
| −3 2 1 | 2.8484 | 31.38 | 2 | 210.1 | 5.9 | 113.9 | 10.2 |
| 3 −2 2 | 2.8436 | 31.43 | 2 | 107.2 | 1.5 | 77.8 | 4.7 |
| 3 −1 4 | 2.8426 | 31.45 | 2 | 79.1 | 0.8 | 81.0 | 5.1 |
| 3 2 4 | 2.8415 | 31.46 | 2 | 104.1 | 1.4 | 77.4 | 4.7 |
| 3 1 5 | 2.8398 | 31.48 | 2 | 184.1 | 4.5 | 88.1 | 6.1 |
| 0 0 6 | 2.6903 | 33.28 | 2 | 919.9 | 100.0 | 377.3 | 100.0 |
| 0 4 2 | 2.6784 | 33.43 | 2 | 907.3 | 96.3 | 351.1 | 85.8 |
| 4 0 2 | 2.6529 | 33.76 | 2 | 800.1 | 73.3 | 306.2 | 64.1 |
| 4 0 3 | 2.6150 | 34.26 | 2 | 171.9 | 3.3 | 63.0 | 2.6 |
| 2 3 −1 | 2.5013 | 35.87 | 2 | 187.1 | 3.5 | 70.6 | 3.0 |
| 2 0 −5 | 2.4060 | 37.35 | 2 | 227.4 | 4.7 | 116.6 | 7.7 |
| 2 0 7 | 2.3931 | 37.55 | 2 | 137.3 | 1.7 | 70.0 | 2.8 |
| 2 4 3 | 2.3915 | 37.58 | 2 | 192.4 | 3.4 | 113.6 | 7.3 |
| −2 4 1 | 2.3906 | 37.60 | 2 | 193.1 | 3.4 | 118.5 | 7.9 |
| 4 0 −1 | 2.3857 | 37.67 | 2 | 202.0 | 3.7 | 84.9 | 4.0 |
| 4 2 3 | 2.3778 | 37.80 | 2 | 225.0 | 4.5 | 116.4 | 7.5 |
| 4 −2 1 | 2.3769 | 37.82 | 2 | 212.0 | 4.0 | 110.8 | 6.8 |
| 3 −1 6 | 2.3216 | 38.76 | 2 | 48.9 | 0.2 | 72.5 | 2.8 |
| 3 1 7 | 2.3189 | 38.80 | 2 | 53.5 | 0.2 | 72.7 | 2.8 |
| 2 2 −4 | 2.1980 | 41.03 | 2 | 455.6 | 15.5 | 83.4 | 3.3 |
| −2 2 6 | 2.1915 | 41.16 | 2 | 460.7 | 15.7 | 80.4 | 3.1 |
| 2 4 0 | 2.1909 | 41.17 | 2 | 500.9 | 18.6 | 107.4 | 5.5 |
| 2 −2 6 | 2.1878 | 41.23 | 2 | 520.4 | 20.0 | 113.7 | 6.1 |
| 2 −4 2 | 2.1852 | 41.28 | 2 | 519.3 | 19.8 | 104.3 | 5.2 |
| −2 4 4 | 2.1840 | 41.30 | 2 | 525.8 | 20.3 | 117.0 | 6.5 |
| 2 2 8 | 2.1821 | 41.34 | 2 | 511.7 | 19.2 | 105.0 | 5.2 |
| 4 2 0 | 2.1812 | 41.36 | 2 | 455.1 | 15.2 | 95.3 | 4.3 |
| 2 4 6 | 2.1799 | 41.39 | 2 | 517.4 | 19.6 | 104.2 | 5.1 |
| −4 2 2 | 2.1775 | 41.43 | 2 | 464.5 | 15.7 | 95.9 | 4.3 |
| 4 −2 4 | 2.1709 | 41.57 | 2 | 520.5 | 19.6 | 125.6 | 7.4 |
| 4 2 6 | 2.1686 | 41.61 | 2 | 528.4 | 20.2 | 135.7 | 8.6 |
| 5 0 4 | 2.0796 | 43.48 | 2 | 115.5 | 0.9 | 88.4 | 3.4 |
| 0 4 −4 | 1.9021 | 47.78 | 2 | 640.3 | 21.7 | 273.3 | 27.5 |
| 4 0 −4 | 1.8953 | 47.96 | 2 | 545.6 | 15.6 | 231.2 | 19.5 |
| 0 4 8 | 1.8942 | 47.99 | 2 | 651.9 | 22.3 | 274.6 | 27.5 |
| 4 4 4 | 1.8853 | 48.23 | 2 | 526.9 | 14.4 | 188.9 | 12.9 |
| 4 −4 0 | 1.8844 | 48.26 | 2 | 545.1 | 15.4 | 195.1 | 13.8 |
| 4 0 8 | 1.8827 | 48.30 | 2 | 560.7 | 16.2 | 209.0 | 15.8 |
| 3 0 −6 | 1.8441 | 49.38 | 2 | 151.0 | 1.1 | 139.4 | 6.8 |
| 3 0 9 | 1.8332 | 49.69 | 2 | 116.1 | 0.7 | 130.2 | 5.8 |
| 5 0 −2 | 1.8319 | 49.73 | 2 | 199.7 | 1.9 | 172.1 | 10.2 |
| 5 3 4 | 1.8249 | 49.94 | 2 | 138.3 | 0.9 | 121.1 | 5.0 |
| 5 −3 1 | 1.8241 | 49.96 | 2 | 211.6 | 2.1 | 124.7 | 5.3 |
| 5 0 7 | 1.8212 | 50.04 | 2 | 209.5 | 2.1 | 149.6 | 7.6 |
| −3 5 2 | 1.8206 | 50.06 | 2 | 104.9 | 0.5 | 95.6 | 3.1 |
| 2 4 −3 | 1.7934 | 50.87 | 2 | 238.5 | 2.6 | 137.3 | 6.2 |
| 2 −4 5 | 1.7877 | 51.05 | 2 | 172.5 | 1.4 | 104.8 | 3.6 |
| −2 4 7 | 1.7864 | 51.09 | 2 | 226.6 | 2.3 | 136.6 | 6.1 |
| 2 4 9 | 1.7814 | 51.24 | 2 | 163.1 | 1.2 | 98.7 | 3.2 |
| 4 −2 7 | 1.7776 | 51.36 | 2 | 173.0 | 1.3 | 96.9 | 3.1 |
| 4 2 9 | 1.7748 | 51.45 | 2 | 181.7 | 1.5 | 103.4 | 3.5 |
| 3 2 −5 | 1.7458 | 52.37 | 2 | 168.1 | 1.2 | 124.8 | 4.9 |
| −3 2 7 | 1.7416 | 52.50 | 2 | 174.9 | 1.3 | 129.0 | 5.2 |
| 3 5 1 | 1.7389 | 52.59 | 2 | 173.1 | 1.3 | 105.3 | 3.5 |
| 3 −2 8 | 1.7362 | 52.68 | 2 | 107.9 | 0.5 | 119.5 | 4.5 |
| 5 2 −1 | 1.7347 | 52.72 | 2 | 41.7 | 0.1 | 100.6 | 3.2 |
| −3 5 4 | 1.7344 | 52.73 | 2 | 81.0 | 0.3 | 107.8 | 3.6 |
| 3 2 10 | 1.7327 | 52.79 | 2 | 109.8 | 0.5 | 122.3 | 4.7 |
| 3 5 7 | 1.7314 | 52.83 | 2 | 138.9 | 0.8 | 101.6 | 3.2 |
| 1 3 10 | 1.7286 | 52.93 | 2 | 84.7 | 0.3 | 94.5 | 2.8 |
| 5 −2 6 | 1.7252 | 53.04 | 2 | 115.0 | 0.6 | 117.7 | 4.3 |
| 5 2 8 | 1.7234 | 53.10 | 2 | 102.6 | 0.4 | 105.6 | 3.4 |
| 0 2 −8 | 1.7029 | 53.79 | 2 | 265.1 | 2.8 | 33.9 | 0.3 |
| 2 0 −8 | 1.7026 | 53.80 | 2 | 322.3 | 4.2 | 42.0 | 0.5 |
| 0 2 10 | 1.6986 | 53.94 | 2 | 279.7 | 3.1 | 25.7 | 0.2 |
| 0 6 0 | 1.6969 | 54.00 | 2 | 293.9 | 3.5 | 39.3 | 0.5 |
| 2 0 10 | 1.6957 | 54.04 | 2 | 336.7 | 4.5 | 28.6 | 0.2 |
| 0 6 6 | 1.6926 | 54.14 | 2 | 299.4 | 3.6 | 41.5 | 0.5 |
| 2 6 4 | 1.6926 | 54.14 | 2 | 408.1 | 6.6 | 84.4 | 2.1 |
| −2 6 2 | 1.6921 | 54.16 | 2 | 421.4 | 7.1 | 87.7 | 2.3 |
| 6 2 4 | 1.6797 | 54.59 | 2 | 306.7 | 3.7 | 31.9 | 0.3 |
| 6 −2 2 | 1.6792 | 54.61 | 2 | 319.1 | 4.0 | 37.2 | 0.4 |
| 6 0 6 | 1.6768 | 54.69 | 2 | 268.6 | 2.8 | 20.5 | 0.1 |
| 2 2 −7 | 1.6245 | 56.61 | 2 | 20.7 | 0.0 | 111.5 | 3.5 |
| −2 2 9 | 1.6206 | 56.76 | 2 | 30.7 | 0.0 | 112.9 | 3.5 |
| 3 −5 4 | 1.5936 | 57.81 | 2 | 86.4 | 0.3 | 105.2 | 3.0 |
| 3 5 9 | 1.5893 | 57.98 | 2 | 89.8 | 0.3 | 104.2 | 2.9 |
| 4 4 −2 | 1.5496 | 59.62 | 2 | 381.2 | 4.6 | 150.3 | 5.8 |
| −4 4 6 | 1.5447 | 59.82 | 2 | 400.7 | 5.1 | 155.3 | 6.2 |
| 4 −4 6 | 1.5421 | 59.93 | 2 | 406.6 | 5.2 | 132.9 | 4.5 |
| 4 4 10 | 1.5384 | 60.10 | 2 | 403.2 | 5.1 | 130.9 | 4.4 |
| 1 0 11 | 1.5200 | 60.90 | 2 | 118.5 | 0.4 | 114.0 | 3.2 |
| −5 3 5 | 1.5123 | 61.24 | 2 | 218.6 | 1.4 | 129.5 | 4.1 |
| −5 4 4 | 1.5103 | 61.33 | 2 | 129.0 | 0.5 | 113.6 | 3.2 |
| 7 2 3 | 1.4471 | 64.32 | 2 | 164.2 | 0.7 | 111.5 | 2.9 |
| −2 4 10 | 1.4342 | 64.97 | 2 | 323.1 | 2.8 | 90.3 | 1.9 |
| 2 −6 4 | 1.4335 | 65.01 | 2 | 362.3 | 3.5 | 103.0 | 2.4 |
| −2 6 8 | 1.4311 | 65.13 | 2 | 332.0 | 2.9 | 77.6 | 1.4 |
| 2 4 12 | 1.4302 | 65.17 | 2 | 324.6 | 2.8 | 70.9 | 1.1 |
| 4 −2 10 | 1.4289 | 65.25 | 2 | 322.0 | 2.7 | 79.7 | 1.4 |
| 2 6 10 | 1.4287 | 65.25 | 2 | 376.5 | 3.7 | 112.9 | 2.9 |
| 4 2 12 | 1.4265 | 65.37 | 2 | 329.4 | 2.8 | 86.8 | 1.7 |
| 0 0 12 | 1.3452 | 69.87 | 2 | 383.9 | 3.4 | 184.8 | 7.0 |

### Limits

As a test, six supercells were drawn from the harmonic phonons' own distribution of displacements, with zero-point motion. This is the rms force that the harmonic constants miss in them, as a share of the whole, at the first of 100, 300 and 600 K where it passes 40%. A large share need not shift an element's mean frequency much.

| T (K) | All atoms of S1114 | Cl | Ca | Rb | Sr | Cd |
| --- | --- | --- | --- | --- | --- | --- |
| 300 | 55% | 55% | 31% | 74% | 31% | 42% |

Texture, absorption, anomalous scattering and diffuse scattering are left out. Neutrons are strongly absorbed by natural Cd, and that absorption is left out. In S1114 55% of the rms force at 300 K isn't harmonic, so its values at that temperature and above are rough. No separate long-range electric term is added to the phonons, so the splitting of longitudinal from transverse optical modes is missing at Γ and rough near it.

## Local structure and the atoms' vibrations of polymorph S1114

The phonons here are calculated in the learned interatomic potential that was used for the structure search.

Total scattering and X-ray absorption fine structure see distances between atoms, blurred by vibration. Neighbours tend to move together, so the blur is less than their separate motions would give. For two atoms joined by the unit vector d, the mean square relative displacement is σ² = d·U₁·d + d·U₂·d − 2⟨(d·u₁)(d·u₂)⟩, where U is an atom's own mean square displacement and the last term is summed over all the phonons with their phases.

### Polymorph S1114

The phonons are the learned potential's, from a supercell of 300 atoms and a mesh of 8×8×4 wave vectors. Distances are those of its static structure, with no thermal expansion.

#### Near contacts

Each row is a set of contacts that symmetry makes equal, in the first shell of its two elements. Two elements are listed if their shortest distance is within 1.25 times the larger of their nearest-neighbour distances. A shell ends at the widest gap in their distances that begins within 1.35 times the shortest. σ² is in Å². The last column is the share of the two atoms' separate motion at 300 K that their moving together removes.

| Pair | Length (Å) | In the primitive cell | σ² at 20 K | σ² at 100 K | σ² at 200 K | σ² at 300 K | σ² at 450 K | σ² at 600 K | Correlation |
| --- | --- | --- | --- | --- | --- | --- | --- | --- | --- |
| Ca–Cl | 2.654 | 1 | 0.0034 | 0.0037 | 0.0050 | 0.0067 | 0.0094 | 0.0123 | 77% |
| Ca–Cl | 2.663 | 1 | 0.0034 | 0.0038 | 0.0051 | 0.0069 | 0.0098 | 0.0127 | 76% |
| Ca–Cl | 2.667 | 1 | 0.0035 | 0.0038 | 0.0052 | 0.0069 | 0.0098 | 0.0128 | 77% |
| Ca–Cl | 2.669 | 1 | 0.0035 | 0.0039 | 0.0053 | 0.0071 | 0.0101 | 0.0132 | 77% |
| Ca–Cl | 2.684 | 1 | 0.0036 | 0.0040 | 0.0055 | 0.0074 | 0.0106 | 0.0138 | 74% |
| Ca–Cl | 2.688 | 1 | 0.0036 | 0.0041 | 0.0056 | 0.0076 | 0.0108 | 0.0141 | 75% |
| Ca–Cl | 2.691 | 1 | 0.0037 | 0.0042 | 0.0058 | 0.0078 | 0.0111 | 0.0146 | 76% |
| Ca–Cl | 2.696 | 1 | 0.0036 | 0.0041 | 0.0057 | 0.0078 | 0.0111 | 0.0146 | 74% |
| Ca–Cl | 2.700 | 1 | 0.0037 | 0.0042 | 0.0059 | 0.0080 | 0.0115 | 0.0151 | 73% |
| Ca–Cl | 2.702 | 1 | 0.0038 | 0.0043 | 0.0060 | 0.0081 | 0.0116 | 0.0152 | 74% |
| Ca–Cl | 2.704 | 1 | 0.0038 | 0.0043 | 0.0061 | 0.0082 | 0.0118 | 0.0155 | 73% |
| Ca–Cl | 2.713 | 1 | 0.0038 | 0.0044 | 0.0063 | 0.0086 | 0.0124 | 0.0162 | 70% |
| Ca–Cl | 2.713 | 1 | 0.0038 | 0.0044 | 0.0063 | 0.0086 | 0.0124 | 0.0162 | 70% |
| Ca–Cl | 2.716 | 1 | 0.0039 | 0.0045 | 0.0063 | 0.0086 | 0.0124 | 0.0162 | 71% |
| Ca–Cl | 2.723 | 1 | 0.0038 | 0.0044 | 0.0063 | 0.0086 | 0.0123 | 0.0162 | 72% |
| Ca–Cl | 2.724 | 1 | 0.0040 | 0.0045 | 0.0065 | 0.0088 | 0.0127 | 0.0166 | 71% |
| Ca–Cl | 2.729 | 1 | 0.0039 | 0.0046 | 0.0066 | 0.0091 | 0.0130 | 0.0171 | 70% |
| Ca–Cl | 2.732 | 1 | 0.0040 | 0.0046 | 0.0067 | 0.0091 | 0.0131 | 0.0172 | 70% |
| Ca–Cl | 2.732 | 1 | 0.0040 | 0.0046 | 0.0067 | 0.0092 | 0.0132 | 0.0173 | 71% |
| Ca–Cl | 2.734 | 1 | 0.0042 | 0.0049 | 0.0072 | 0.0100 | 0.0144 | 0.0189 | 74% |
| Ca–Cl | 2.740 | 1 | 0.0042 | 0.0050 | 0.0073 | 0.0102 | 0.0147 | 0.0193 | 73% |
| Ca–Cl | 2.741 | 1 | 0.0041 | 0.0048 | 0.0069 | 0.0095 | 0.0136 | 0.0179 | 70% |
| Ca–Cl | 2.755 | 1 | 0.0041 | 0.0050 | 0.0073 | 0.0101 | 0.0146 | 0.0192 | 68% |
| Ca–Cl | 2.756 | 1 | 0.0042 | 0.0049 | 0.0072 | 0.0100 | 0.0144 | 0.0189 | 69% |
| Rb–Cl | 3.157 | 1 | 0.0049 | 0.0070 | 0.0118 | 0.0170 | 0.0251 | 0.0332 | 68% |
| Rb–Cl | 3.177 | 1 | 0.0052 | 0.0078 | 0.0134 | 0.0194 | 0.0286 | 0.0379 | 73% |
| Rb–Cl | 3.194 | 1 | 0.0054 | 0.0082 | 0.0141 | 0.0206 | 0.0304 | 0.0403 | 65% |
| Rb–Cl | 3.203 | 1 | 0.0052 | 0.0078 | 0.0134 | 0.0195 | 0.0288 | 0.0381 | 65% |
| Rb–Cl | 3.206 | 1 | 0.0052 | 0.0077 | 0.0132 | 0.0192 | 0.0283 | 0.0376 | 60% |
| Rb–Cl | 3.222 | 1 | 0.0054 | 0.0083 | 0.0145 | 0.0210 | 0.0311 | 0.0413 | 62% |
| Rb–Cl | 3.225 | 1 | 0.0056 | 0.0087 | 0.0151 | 0.0220 | 0.0325 | 0.0431 | 65% |
| Rb–Cl | 3.227 | 1 | 0.0057 | 0.0088 | 0.0153 | 0.0223 | 0.0331 | 0.0439 | 62% |
| Rb–Cl | 3.252 | 1 | 0.0061 | 0.0099 | 0.0175 | 0.0257 | 0.0380 | 0.0505 | 71% |
| Rb–Cl | 3.266 | 1 | 0.0059 | 0.0095 | 0.0168 | 0.0246 | 0.0364 | 0.0483 | 56% |
| Rb–Cl | 3.281 | 1 | 0.0061 | 0.0102 | 0.0182 | 0.0266 | 0.0394 | 0.0524 | 57% |
| Rb–Cl | 3.286 | 1 | 0.0066 | 0.0117 | 0.0211 | 0.0310 | 0.0460 | 0.0612 | 70% |
| Rb–Cl | 3.288 | 1 | 0.0065 | 0.0111 | 0.0198 | 0.0291 | 0.0432 | 0.0574 | 61% |
| Rb–Cl | 3.291 | 1 | 0.0066 | 0.0120 | 0.0217 | 0.0318 | 0.0473 | 0.0629 | 71% |
| Rb–Cl | 3.298 | 1 | 0.0066 | 0.0113 | 0.0203 | 0.0298 | 0.0442 | 0.0588 | 66% |
| Rb–Cl | 3.300 | 1 | 0.0068 | 0.0122 | 0.0222 | 0.0326 | 0.0484 | 0.0643 | 66% |
| Rb–Cl | 3.302 | 1 | 0.0066 | 0.0115 | 0.0207 | 0.0303 | 0.0451 | 0.0599 | 63% |
| Rb–Cl | 3.304 | 1 | 0.0067 | 0.0120 | 0.0217 | 0.0319 | 0.0474 | 0.0630 | 61% |
| Rb–Cl | 3.304 | 1 | 0.0065 | 0.0110 | 0.0197 | 0.0289 | 0.0429 | 0.0570 | 60% |
| Rb–Cl | 3.305 | 1 | 0.0068 | 0.0119 | 0.0216 | 0.0317 | 0.0472 | 0.0627 | 66% |
| Rb–Cl | 3.307 | 1 | 0.0067 | 0.0120 | 0.0217 | 0.0319 | 0.0474 | 0.0630 | 63% |
| Rb–Cl | 3.311 | 1 | 0.0067 | 0.0116 | 0.0209 | 0.0307 | 0.0456 | 0.0606 | 63% |
| Rb–Cl | 3.312 | 1 | 0.0068 | 0.0123 | 0.0224 | 0.0329 | 0.0489 | 0.0650 | 64% |
| Rb–Cl | 3.314 | 1 | 0.0070 | 0.0129 | 0.0236 | 0.0347 | 0.0516 | 0.0686 | 68% |
| Rb–Cl | 3.314 | 1 | 0.0067 | 0.0116 | 0.0209 | 0.0307 | 0.0456 | 0.0606 | 58% |
| Rb–Cl | 3.317 | 1 | 0.0066 | 0.0114 | 0.0204 | 0.0300 | 0.0445 | 0.0591 | 54% |
| Rb–Cl | 3.320 | 1 | 0.0067 | 0.0118 | 0.0212 | 0.0312 | 0.0464 | 0.0616 | 56% |
| Rb–Cl | 3.320 | 1 | 0.0074 | 0.0139 | 0.0256 | 0.0377 | 0.0561 | 0.0746 | 68% |
| Rb–Cl | 3.322 | 1 | 0.0065 | 0.0113 | 0.0202 | 0.0297 | 0.0441 | 0.0586 | 55% |
| Rb–Cl | 3.334 | 1 | 0.0073 | 0.0134 | 0.0244 | 0.0360 | 0.0535 | 0.0711 | 67% |
| Rb–Cl | 3.336 | 1 | 0.0071 | 0.0131 | 0.0240 | 0.0353 | 0.0526 | 0.0699 | 59% |
| Rb–Cl | 3.338 | 1 | 0.0070 | 0.0126 | 0.0228 | 0.0336 | 0.0499 | 0.0663 | 52% |
| Rb–Cl | 3.341 | 1 | 0.0075 | 0.0139 | 0.0256 | 0.0377 | 0.0561 | 0.0746 | 55% |
| Rb–Cl | 3.348 | 1 | 0.0074 | 0.0138 | 0.0253 | 0.0373 | 0.0556 | 0.0739 | 57% |
| Rb–Cl | 3.349 | 1 | 0.0072 | 0.0133 | 0.0243 | 0.0358 | 0.0532 | 0.0707 | 53% |
| Rb–Cl | 3.365 | 1 | 0.0077 | 0.0147 | 0.0272 | 0.0401 | 0.0597 | 0.0794 | 55% |
| Rb–Cl | 3.365 | 1 | 0.0073 | 0.0138 | 0.0253 | 0.0374 | 0.0556 | 0.0739 | 52% |
| Rb–Cl | 3.365 | 1 | 0.0073 | 0.0136 | 0.0249 | 0.0367 | 0.0545 | 0.0725 | 47% |
| Rb–Cl | 3.365 | 1 | 0.0073 | 0.0136 | 0.0250 | 0.0368 | 0.0548 | 0.0728 | 52% |
| Rb–Cl | 3.367 | 1 | 0.0081 | 0.0159 | 0.0295 | 0.0436 | 0.0649 | 0.0863 | 59% |
| Rb–Cl | 3.368 | 1 | 0.0075 | 0.0143 | 0.0263 | 0.0388 | 0.0577 | 0.0768 | 48% |
| Rb–Cl | 3.374 | 1 | 0.0075 | 0.0142 | 0.0261 | 0.0385 | 0.0573 | 0.0762 | 44% |
| Rb–Cl | 3.378 | 1 | 0.0073 | 0.0135 | 0.0247 | 0.0364 | 0.0542 | 0.0721 | 51% |
| Rb–Cl | 3.380 | 1 | 0.0081 | 0.0169 | 0.0314 | 0.0465 | 0.0693 | 0.0922 | 61% |
| Rb–Cl | 3.384 | 1 | 0.0076 | 0.0147 | 0.0271 | 0.0401 | 0.0596 | 0.0793 | 48% |
| Rb–Cl | 3.387 | 1 | 0.0074 | 0.0149 | 0.0274 | 0.0405 | 0.0603 | 0.0802 | 56% |
| Rb–Cl | 3.387 | 1 | 0.0090 | 0.0197 | 0.0370 | 0.0548 | 0.0818 | 0.1088 | 59% |
| Rb–Cl | 3.389 | 1 | 0.0076 | 0.0146 | 0.0268 | 0.0395 | 0.0589 | 0.0783 | 48% |
| Rb–Cl | 3.393 | 1 | 0.0084 | 0.0176 | 0.0328 | 0.0486 | 0.0724 | 0.0963 | 52% |
| Rb–Cl | 3.397 | 1 | 0.0084 | 0.0176 | 0.0328 | 0.0485 | 0.0723 | 0.0962 | 51% |
| Rb–Cl | 3.402 | 1 | 0.0076 | 0.0156 | 0.0289 | 0.0427 | 0.0636 | 0.0846 | 41% |
| Rb–Cl | 3.408 | 1 | 0.0084 | 0.0171 | 0.0319 | 0.0471 | 0.0702 | 0.0934 | 47% |
| Rb–Cl | 3.411 | 1 | 0.0080 | 0.0157 | 0.0291 | 0.0430 | 0.0640 | 0.0852 | 41% |
| Rb–Cl | 3.412 | 1 | 0.0078 | 0.0152 | 0.0281 | 0.0415 | 0.0618 | 0.0823 | 36% |
| Rb–Cl | 3.414 | 1 | 0.0094 | 0.0213 | 0.0402 | 0.0596 | 0.0889 | 0.1184 | 45% |
| Rb–Cl | 3.442 | 1 | 0.0079 | 0.0164 | 0.0304 | 0.0449 | 0.0670 | 0.0891 | 34% |
| Rb–Cl | 3.447 | 1 | 0.0095 | 0.0217 | 0.0412 | 0.0611 | 0.0911 | 0.1213 | 37% |
| Rb–Cl | 3.452 | 1 | 0.0088 | 0.0188 | 0.0353 | 0.0522 | 0.0779 | 0.1036 | 32% |
| Rb–Cl | 3.462 | 1 | 0.0097 | 0.0221 | 0.0418 | 0.0620 | 0.0926 | 0.1232 | 33% |
| Rb–Cl | 3.481 | 1 | 0.0108 | 0.0273 | 0.0522 | 0.0776 | 0.1160 | 0.1544 | 29% |
| Rb–Cl | 3.490 | 1 | 0.0088 | 0.0201 | 0.0379 | 0.0562 | 0.0839 | 0.1116 | 17% |
| Rb–Cl | 3.515 | 1 | 0.0106 | 0.0269 | 0.0514 | 0.0765 | 0.1143 | 0.1522 | 15% |
| Rb–Cl | 3.519 | 1 | 0.0104 | 0.0255 | 0.0486 | 0.0722 | 0.1079 | 0.1436 | 27% |
| Rb–Cl | 3.520 | 1 | 0.0111 | 0.0288 | 0.0553 | 0.0823 | 0.1230 | 0.1638 | 29% |
| Rb–Cl | 3.542 | 1 | 0.0112 | 0.0287 | 0.0550 | 0.0818 | 0.1222 | 0.1627 | 22% |
| Rb–Cl | 3.557 | 1 | 0.0109 | 0.0268 | 0.0512 | 0.0762 | 0.1138 | 0.1516 | 19% |
| Rb–Cl | 3.575 | 1 | 0.0129 | 0.0357 | 0.0690 | 0.1028 | 0.1538 | 0.2049 | 14% |
| Rb–Cl | 3.582 | 1 | 0.0097 | 0.0229 | 0.0435 | 0.0647 | 0.0965 | 0.1285 | 14% |
| Rb–Cl | 3.586 | 1 | 0.0103 | 0.0261 | 0.0498 | 0.0741 | 0.1107 | 0.1473 | 11% |
| Rb–Cl | 3.614 | 1 | 0.0166 | 0.0524 | 0.1024 | 0.1529 | 0.2289 | 0.3050 | 2% |
| Rb–Cl | 3.619 | 1 | 0.0207 | 0.0720 | 0.1417 | 0.2118 | 0.3173 | 0.4229 | 25% |
| Rb–Cl | 3.621 | 1 | 0.0152 | 0.0463 | 0.0903 | 0.1348 | 0.2018 | 0.2688 | 8% |
| Rb–Cl | 3.629 | 1 | 0.0128 | 0.0359 | 0.0695 | 0.1036 | 0.1550 | 0.2064 | 1% |
| Rb–Cl | 3.629 | 1 | 0.0131 | 0.0380 | 0.0737 | 0.1099 | 0.1644 | 0.2190 | 7% |
| Rb–Cl | 3.653 | 1 | 0.0201 | 0.0693 | 0.1361 | 0.2036 | 0.3049 | 0.4063 | 12% |
| Rb–Cl | 3.656 | 1 | 0.0113 | 0.0294 | 0.0564 | 0.0840 | 0.1255 | 0.1671 | 3% |
| Rb–Cl | 3.664 | 1 | 0.0185 | 0.0618 | 0.1213 | 0.1812 | 0.2714 | 0.3617 | −3% |
| Rb–Cl | 3.665 | 1 | 0.0200 | 0.0710 | 0.1397 | 0.2088 | 0.3128 | 0.4169 | −26% |
| Rb–Cl | 3.665 | 1 | 0.0109 | 0.0286 | 0.0548 | 0.0816 | 0.1219 | 0.1623 | 6% |
| Rb–Cl | 3.666 | 1 | 0.0111 | 0.0288 | 0.0553 | 0.0822 | 0.1229 | 0.1637 | 6% |
| Rb–Cl | 3.667 | 1 | 0.0258 | 0.0983 | 0.1942 | 0.2907 | 0.4356 | 0.5806 | −11% |
| Rb–Cl | 3.679 | 1 | 0.0110 | 0.0297 | 0.0571 | 0.0850 | 0.1271 | 0.1692 | 4% |
| Rb–Cl | 3.689 | 1 | 0.0123 | 0.0337 | 0.0651 | 0.0970 | 0.1450 | 0.1932 | −2% |
| Rb–Cl | 3.689 | 1 | 0.0110 | 0.0286 | 0.0549 | 0.0817 | 0.1222 | 0.1627 | 3% |
| Rb–Cl | 3.698 | 1 | 0.0112 | 0.0301 | 0.0579 | 0.0862 | 0.1289 | 0.1717 | 4% |
| Rb–Cl | 3.699 | 1 | 0.0176 | 0.0587 | 0.1151 | 0.1719 | 0.2574 | 0.3430 | −24% |
| Rb–Cl | 3.712 | 1 | 0.0119 | 0.0342 | 0.0661 | 0.0985 | 0.1473 | 0.1962 | −7% |
| Rb–Cl | 3.714 | 1 | 0.0114 | 0.0308 | 0.0593 | 0.0883 | 0.1320 | 0.1758 | 3% |
| Rb–Cl | 3.724 | 1 | 0.0170 | 0.0566 | 0.1109 | 0.1657 | 0.2480 | 0.3305 | −18% |
| Rb–Cl | 3.733 | 1 | 0.0174 | 0.0581 | 0.1139 | 0.1701 | 0.2548 | 0.3395 | −28% |
| Rb–Cl | 3.745 | 1 | 0.0150 | 0.0455 | 0.0885 | 0.1321 | 0.1978 | 0.2635 | −12% |
| Rb–Cl | 3.767 | 1 | 0.0135 | 0.0404 | 0.0785 | 0.1171 | 0.1752 | 0.2334 | −8% |
| Rb–Cl | 3.783 | 1 | 0.0113 | 0.0302 | 0.0581 | 0.0865 | 0.1294 | 0.1723 | −4% |
| Rb–Cl | 3.787 | 1 | 0.0126 | 0.0362 | 0.0701 | 0.1045 | 0.1563 | 0.2082 | −5% |
| Rb–Cl | 3.831 | 1 | 0.0182 | 0.0603 | 0.1183 | 0.1767 | 0.2646 | 0.3526 | −22% |
| Rb–Cl | 3.834 | 1 | 0.0189 | 0.0634 | 0.1244 | 0.1859 | 0.2784 | 0.3710 | −22% |
| Rb–Cl | 3.836 | 1 | 0.0177 | 0.0584 | 0.1144 | 0.1709 | 0.2560 | 0.3411 | −21% |
| Rb–Cl | 3.836 | 1 | 0.0317 | 0.1270 | 0.2517 | 0.3769 | 0.5649 | 0.7530 | −41% |
| Rb–Cl | 3.839 | 1 | 0.0195 | 0.0668 | 0.1312 | 0.1962 | 0.2938 | 0.3916 | −28% |
| Rb–Cl | 3.888 | 1 | 0.0137 | 0.0413 | 0.0803 | 0.1198 | 0.1793 | 0.2388 | −16% |
| Rb–Cl | 3.987 | 1 | 0.0156 | 0.0502 | 0.0981 | 0.1465 | 0.2193 | 0.2922 | −20% |
| Sr–Cl | 2.781 | 1 | 0.0030 | 0.0034 | 0.0049 | 0.0067 | 0.0096 | 0.0126 | 85% |
| Sr–Cl | 2.789 | 1 | 0.0030 | 0.0034 | 0.0049 | 0.0067 | 0.0096 | 0.0126 | 79% |
| Sr–Cl | 2.795 | 1 | 0.0030 | 0.0034 | 0.0049 | 0.0067 | 0.0096 | 0.0125 | 78% |
| Sr–Cl | 2.796 | 1 | 0.0030 | 0.0034 | 0.0049 | 0.0068 | 0.0097 | 0.0128 | 79% |
| Sr–Cl | 2.797 | 1 | 0.0030 | 0.0034 | 0.0049 | 0.0068 | 0.0098 | 0.0128 | 78% |
| Sr–Cl | 2.797 | 1 | 0.0031 | 0.0036 | 0.0052 | 0.0072 | 0.0103 | 0.0136 | 85% |
| Sr–Cl | 2.801 | 1 | 0.0030 | 0.0035 | 0.0051 | 0.0070 | 0.0100 | 0.0132 | 80% |
| Sr–Cl | 2.801 | 1 | 0.0031 | 0.0036 | 0.0052 | 0.0071 | 0.0103 | 0.0135 | 84% |
| Sr–Cl | 2.804 | 1 | 0.0030 | 0.0035 | 0.0051 | 0.0070 | 0.0100 | 0.0132 | 80% |
| Sr–Cl | 2.809 | 1 | 0.0031 | 0.0036 | 0.0053 | 0.0073 | 0.0105 | 0.0139 | 85% |
| Sr–Cl | 2.810 | 1 | 0.0031 | 0.0036 | 0.0052 | 0.0072 | 0.0104 | 0.0137 | 77% |
| Sr–Cl | 2.813 | 1 | 0.0031 | 0.0036 | 0.0053 | 0.0073 | 0.0105 | 0.0138 | 77% |
| Sr–Cl | 2.824 | 1 | 0.0032 | 0.0039 | 0.0058 | 0.0081 | 0.0117 | 0.0154 | 75% |
| Sr–Cl | 2.828 | 1 | 0.0032 | 0.0039 | 0.0058 | 0.0081 | 0.0117 | 0.0154 | 78% |
| Sr–Cl | 2.832 | 1 | 0.0032 | 0.0038 | 0.0056 | 0.0078 | 0.0112 | 0.0148 | 73% |
| Sr–Cl | 2.832 | 1 | 0.0032 | 0.0038 | 0.0056 | 0.0078 | 0.0113 | 0.0149 | 76% |
| Sr–Cl | 2.841 | 1 | 0.0032 | 0.0039 | 0.0058 | 0.0081 | 0.0117 | 0.0153 | 75% |
| Sr–Cl | 2.841 | 1 | 0.0032 | 0.0039 | 0.0059 | 0.0082 | 0.0119 | 0.0156 | 73% |
| Sr–Cl | 2.858 | 1 | 0.0034 | 0.0042 | 0.0064 | 0.0090 | 0.0131 | 0.0172 | 72% |
| Sr–Cl | 2.860 | 1 | 0.0034 | 0.0042 | 0.0063 | 0.0088 | 0.0128 | 0.0169 | 75% |
| Sr–Cl | 2.875 | 1 | 0.0035 | 0.0045 | 0.0069 | 0.0097 | 0.0142 | 0.0187 | 69% |
| Sr–Cl | 2.883 | 1 | 0.0036 | 0.0045 | 0.0070 | 0.0099 | 0.0144 | 0.0190 | 70% |
| Sr–Cl | 2.886 | 1 | 0.0036 | 0.0046 | 0.0071 | 0.0100 | 0.0146 | 0.0193 | 72% |
| Sr–Cl | 2.889 | 1 | 0.0036 | 0.0046 | 0.0072 | 0.0102 | 0.0149 | 0.0197 | 71% |
| Cd–Cl | 2.539 | 1 | 0.0028 | 0.0034 | 0.0049 | 0.0068 | 0.0098 | 0.0129 | 77% |
| Cd–Cl | 2.554 | 1 | 0.0029 | 0.0035 | 0.0052 | 0.0072 | 0.0104 | 0.0136 | 75% |
| Cd–Cl | 2.557 | 1 | 0.0029 | 0.0035 | 0.0053 | 0.0073 | 0.0105 | 0.0139 | 74% |
| Cd–Cl | 2.560 | 1 | 0.0029 | 0.0036 | 0.0054 | 0.0075 | 0.0108 | 0.0142 | 75% |
| Cd–Cl | 2.564 | 1 | 0.0031 | 0.0037 | 0.0056 | 0.0079 | 0.0114 | 0.0150 | 75% |
| Cd–Cl | 2.574 | 1 | 0.0031 | 0.0038 | 0.0057 | 0.0079 | 0.0115 | 0.0151 | 76% |
| Cd–Cl | 2.591 | 1 | 0.0032 | 0.0040 | 0.0061 | 0.0086 | 0.0124 | 0.0164 | 71% |
| Cd–Cl | 2.599 | 1 | 0.0034 | 0.0045 | 0.0070 | 0.0099 | 0.0145 | 0.0192 | 69% |
| Cd–Cl | 2.600 | 1 | 0.0032 | 0.0041 | 0.0063 | 0.0088 | 0.0128 | 0.0169 | 70% |
| Cd–Cl | 2.601 | 1 | 0.0032 | 0.0041 | 0.0063 | 0.0088 | 0.0128 | 0.0169 | 70% |
| Cd–Cl | 2.610 | 1 | 0.0034 | 0.0044 | 0.0070 | 0.0099 | 0.0144 | 0.0191 | 70% |
| Cd–Cl | 2.615 | 1 | 0.0034 | 0.0045 | 0.0070 | 0.0099 | 0.0145 | 0.0191 | 69% |
| Cd–Cl | 2.642 | 1 | 0.0038 | 0.0055 | 0.0090 | 0.0129 | 0.0189 | 0.0250 | 64% |
| Cd–Cl | 2.646 | 1 | 0.0036 | 0.0050 | 0.0080 | 0.0114 | 0.0166 | 0.0220 | 68% |
| Cd–Cl | 2.647 | 1 | 0.0037 | 0.0051 | 0.0084 | 0.0120 | 0.0175 | 0.0232 | 61% |
| Cd–Cl | 2.648 | 1 | 0.0039 | 0.0055 | 0.0091 | 0.0131 | 0.0192 | 0.0254 | 64% |
| Cd–Cl | 2.650 | 1 | 0.0038 | 0.0052 | 0.0086 | 0.0122 | 0.0180 | 0.0237 | 59% |
| Cd–Cl | 2.654 | 1 | 0.0038 | 0.0053 | 0.0086 | 0.0123 | 0.0181 | 0.0239 | 59% |
| Cd–Cl | 2.657 | 1 | 0.0037 | 0.0052 | 0.0086 | 0.0122 | 0.0179 | 0.0237 | 66% |
| Cd–Cl | 2.669 | 1 | 0.0039 | 0.0056 | 0.0093 | 0.0133 | 0.0195 | 0.0259 | 57% |
| Cd–Cl | 2.684 | 1 | 0.0039 | 0.0056 | 0.0092 | 0.0132 | 0.0194 | 0.0257 | 61% |
| Cd–Cl | 2.691 | 1 | 0.0043 | 0.0066 | 0.0112 | 0.0163 | 0.0240 | 0.0318 | 57% |
| Cd–Cl | 2.692 | 1 | 0.0043 | 0.0066 | 0.0112 | 0.0162 | 0.0239 | 0.0316 | 58% |
| Cd–Cl | 2.711 | 1 | 0.0042 | 0.0065 | 0.0110 | 0.0160 | 0.0235 | 0.0312 | 55% |

Where a shell is narrow, a measurement sees its thermal σ² and the static variance of its lengths added together. By kind, and split at any gap of over 0.2 Å, these are:

| Pair | Contacts in the primitive cell | Mean length (Å) | Static variance (Å²) | Thermal σ² at 20 K (Å²) | At 300 K | Range of lengths (Å) | Range of σ² at 300 K |
| --- | --- | --- | --- | --- | --- | --- | --- |
| Ca–Cl | 24 | 2.709 | 0.0008 | 0.0038 | 0.0085 | 2.654 to 2.756 | 0.0067 to 0.0102 |
| Rb–Cl | 101 | 3.476 | 0.0380 | 0.0102 | 0.0749 | 3.157 to 3.987 | 0.0170 to 0.3769 |
| Sr–Cl | 24 | 2.827 | 0.0011 | 0.0032 | 0.0079 | 2.781 to 2.889 | 0.0067 to 0.0102 |
| Cd–Cl | 24 | 2.623 | 0.0024 | 0.0035 | 0.0109 | 2.539 to 2.711 | 0.0068 to 0.0163 |

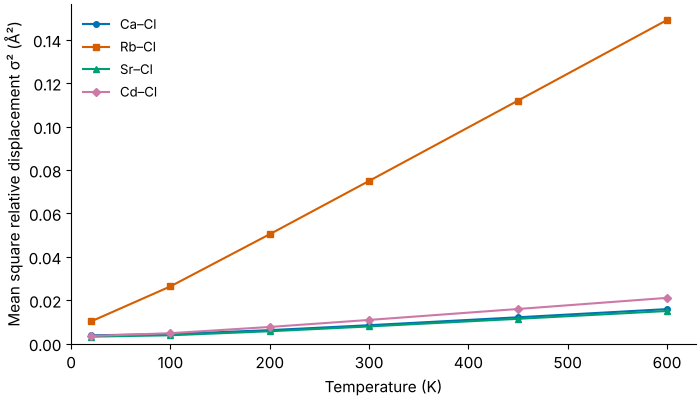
The mean σ² of each kind of near contact in S1114. A stiff bond has a small value that rises slowly.

#### Pair distribution

Every pair within 13.5 Å adds a Gaussian of variance σ² at its distance. With ρᵢⱼ(r) the pairs of two elements per Å and per atom, each counted from both of its atoms, ρ the atoms per Å³ and w an element's weight, G(r) = Σ wᵢ·wⱼ·ρᵢⱼ(r)/(⟨w⟩²·r) − 4πr·ρ. Here ρ = 1/29.582. For X-rays w is taken as the atomic number, and for neutrons it is the natural element's scattering length in pymatgen's table. At 300 K, in 1/Å²:

| r (Å) | X-rays | neutrons |
| --- | --- | --- |
| 1.20 | −0.51 | −0.51 |
| 1.30 | −0.55 | −0.55 |
| 1.40 | −0.59 | −0.59 |
| 1.50 | −0.64 | −0.64 |
| 1.60 | −0.68 | −0.68 |
| 1.70 | −0.72 | −0.72 |
| 1.80 | −0.76 | −0.76 |
| 1.90 | −0.81 | −0.81 |
| 2.00 | −0.85 | −0.85 |
| 2.10 | −0.89 | −0.89 |
| 2.20 | −0.93 | −0.93 |
| 2.30 | −0.96 | −0.97 |
| 2.40 | −0.81 | −0.91 |
| 2.50 | −0.07 | −0.51 |
| 2.60 | 0.81 | 0.16 |
| 2.70 | 1.13 | 0.71 |
| 2.80 | 0.94 | 0.72 |
| 2.90 | −0.01 | −0.11 |
| 3.00 | −0.60 | −0.64 |
| 3.10 | −0.42 | −0.45 |
| 3.20 | −0.02 | −0.04 |
| 3.30 | 0.21 | 0.27 |
| 3.40 | 0.22 | 0.52 |
| 3.50 | 0.16 | 0.92 |
| 3.60 | 0.15 | 1.48 |
| 3.70 | 0.15 | 1.94 |
| 3.80 | 0.09 | 1.96 |
| 3.90 | −0.04 | 1.51 |
| 4.00 | −0.12 | 0.86 |
| 4.10 | −0.08 | 0.25 |
| 4.20 | 0.07 | −0.18 |
| 4.30 | 0.26 | −0.46 |
| 4.40 | 0.43 | −0.62 |
| 4.50 | 0.51 | −0.72 |
| 4.60 | 0.44 | −0.82 |
| 4.70 | 0.22 | −0.93 |
| 4.80 | −0.08 | −1.04 |
| 4.90 | −0.31 | −1.10 |
| 5.00 | −0.30 | −1.02 |
| 5.10 | 0.06 | −0.79 |
| 5.20 | 0.56 | −0.49 |
| 5.30 | 0.71 | −0.23 |
| 5.40 | 0.40 | −0.12 |
| 5.50 | −0.03 | −0.13 |
| 5.60 | −0.26 | −0.11 |
| 5.70 | −0.30 | −0.07 |
| 5.80 | −0.21 | 0.03 |
| 5.90 | −0.03 | 0.24 |
| 6.00 | 0.17 | 0.52 |
| 6.10 | 0.31 | 0.77 |
| 6.20 | 0.34 | 0.92 |
| 6.30 | 0.27 | 0.94 |
| 6.40 | 0.12 | 0.84 |
| 6.50 | −0.10 | 0.64 |
| 6.60 | −0.34 | 0.36 |
| 6.70 | −0.59 | 0.05 |
| 6.80 | −0.82 | −0.24 |
| 6.90 | −0.99 | −0.46 |
| 7.00 | −1.06 | −0.56 |
| 7.10 | −0.95 | −0.50 |
| 7.20 | −0.58 | −0.26 |
| 7.30 | 0.00 | 0.09 |
| 7.40 | 0.56 | 0.40 |
| 7.50 | 0.75 | 0.55 |
| 7.60 | 0.54 | 0.50 |
| 7.70 | 0.20 | 0.35 |
| 7.80 | −0.03 | 0.20 |
| 7.90 | −0.15 | 0.04 |
| 8.00 | −0.28 | −0.16 |

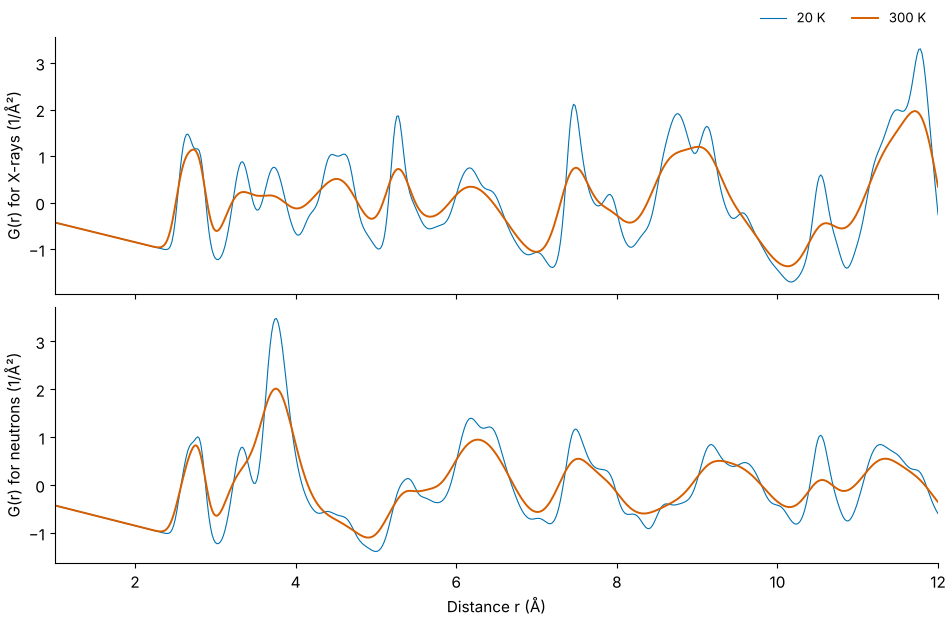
The reduced pair distribution function of S1114 at 20 and 300 K, weighted for X-rays and for neutrons. The peaks' widths come from harmonic vibration alone, with no instrument's blur.

#### Kinetic energies and isotopes

An atom's kinetic energy K is half of its share of every mode's energy, and its mean force constant is its mass times its mean square angular frequency. K exceeds the classical 3kT/2 by an amount that, when hot, goes as the force constant over the mass, so among one element's sites the stiffest draws the heavy isotopes most. Modes too soft to count elsewhere are given their classical energy here. For a nominal isotope one unit heavier than the element's mean mass m, whether or not it has one, ln β = (K/kT − 3/2)/(m + 1), to first order in the mass. For the first site below at 300 K that is (40.306/25.852 − 1.5)/(35.45 + 1) = 1.62×10⁻³. Between two phases at equilibrium the difference of their 1000 ln β is the vibrational part of the fractionation, per thousand. In the heaviest elements the nucleus's size matters more.

| Element | Atoms | Nearest neighbour (Å) | K at 20 K (meV) | K at 300 K | K at 600 K | Force constant (N/m) | 1000 ln β at 300 K | At 600 K |
| --- | --- | --- | --- | --- | --- | --- | --- | --- |
| Cl | 1 | 2.684 | 12.229 | 40.306 | 78.328 | 44 | 1.62 | 0.41 |
| Cl | 1 | 2.723 | 12.472 | 40.476 | 78.416 | 49 | 1.80 | 0.46 |
| Cl | 1 | 2.663 | 12.705 | 40.646 | 78.506 | 54 | 1.98 | 0.50 |
| Cl | 1 | 2.560 | 12.721 | 40.608 | 78.485 | 52 | 1.94 | 0.49 |
| Cl | 1 | 2.648 | 12.361 | 40.318 | 78.334 | 44 | 1.63 | 0.41 |
| Cl | 1 | 2.684 | 13.143 | 40.639 | 78.500 | 53 | 1.97 | 0.50 |
| Cl | 1 | 2.696 | 13.894 | 40.781 | 78.572 | 57 | 2.13 | 0.54 |
| Cl | 1 | 2.702 | 12.723 | 40.539 | 78.449 | 50 | 1.87 | 0.47 |
| Cl | 1 | 2.732 | 12.344 | 40.366 | 78.359 | 45 | 1.69 | 0.43 |
| Cl | 1 | 2.667 | 12.766 | 40.630 | 78.497 | 53 | 1.97 | 0.50 |
| Cl | 1 | 2.669 | 12.662 | 40.652 | 78.508 | 54 | 1.99 | 0.51 |
| Cl | 1 | 2.564 | 12.761 | 40.554 | 78.456 | 51 | 1.88 | 0.48 |
| Cl | 1 | 2.539 | 12.367 | 40.525 | 78.442 | 50 | 1.85 | 0.47 |
| Cl | 1 | 2.654 | 12.502 | 40.622 | 78.494 | 53 | 1.96 | 0.50 |
| Cl | 1 | 2.700 | 12.315 | 40.469 | 78.413 | 48 | 1.79 | 0.45 |
| Cl | 1 | 2.691 | 12.136 | 40.416 | 78.386 | 47 | 1.74 | 0.44 |
| Cl | 1 | 2.716 | 12.144 | 40.403 | 78.379 | 46 | 1.72 | 0.44 |
| Cl | 1 | 2.781 | 12.916 | 40.687 | 78.525 | 55 | 2.03 | 0.51 |
| Cl | 1 | 2.804 | 12.985 | 40.604 | 78.482 | 52 | 1.94 | 0.49 |
| Cl | 1 | 2.610 | 12.169 | 40.364 | 78.359 | 45 | 1.68 | 0.43 |
| Cl | 1 | 2.574 | 12.881 | 40.608 | 78.484 | 52 | 1.94 | 0.49 |
| Cl | 1 | 2.797 | 14.070 | 40.816 | 78.588 | 58 | 2.16 | 0.55 |
| Cl | 1 | 2.795 | 13.518 | 40.744 | 78.553 | 56 | 2.09 | 0.53 |
| Cl | 1 | 2.642 | 12.347 | 40.317 | 78.334 | 44 | 1.63 | 0.41 |
| Cl | 1 | 2.591 | 13.060 | 40.561 | 78.459 | 51 | 1.89 | 0.48 |
| Cl | 1 | 2.557 | 13.225 | 40.667 | 78.514 | 54 | 2.00 | 0.51 |
| Cl | 1 | 2.554 | 13.055 | 40.658 | 78.510 | 54 | 2.00 | 0.51 |
| Cl | 1 | 2.599 | 12.561 | 40.394 | 78.373 | 46 | 1.72 | 0.43 |
| Cl | 1 | 2.615 | 13.045 | 40.514 | 78.434 | 50 | 1.84 | 0.47 |
| Cl | 1 | 2.601 | 13.056 | 40.591 | 78.475 | 52 | 1.92 | 0.49 |
| Cl | 1 | 2.650 | 12.505 | 40.370 | 78.361 | 45 | 1.69 | 0.43 |
| Cl | 1 | 2.657 | 12.369 | 40.363 | 78.358 | 45 | 1.68 | 0.43 |
| Cl | 1 | 2.646 | 12.450 | 40.397 | 78.375 | 46 | 1.72 | 0.43 |
| Cl | 1 | 2.647 | 12.509 | 40.392 | 78.372 | 46 | 1.71 | 0.43 |
| Cl | 1 | 2.600 | 13.214 | 40.620 | 78.490 | 53 | 1.96 | 0.50 |
| Cl | 1 | 2.724 | 12.752 | 40.466 | 78.410 | 48 | 1.79 | 0.45 |
| Ca | 1 | 2.654 | 18.602 | 42.063 | 79.227 | 107 | 3.09 | 0.79 |
| Ca | 1 | 2.667 | 18.675 | 42.114 | 79.253 | 108 | 3.14 | 0.80 |
| Ca | 1 | 2.669 | 18.693 | 42.110 | 79.251 | 108 | 3.14 | 0.80 |
| Ca | 1 | 2.691 | 17.943 | 41.833 | 79.108 | 99 | 2.88 | 0.73 |
| Rb | 1 | 3.157 | 7.208 | 39.304 | 77.820 | 36 | 0.24 | 0.06 |
| Rb | 1 | 3.304 | 5.599 | 39.078 | 77.707 | 20 | 0.13 | 0.03 |
| Rb | 1 | 3.302 | 5.777 | 39.095 | 77.715 | 22 | 0.14 | 0.04 |
| Rb | 1 | 3.334 | 5.296 | 39.044 | 77.689 | 18 | 0.12 | 0.03 |
| Rb | 1 | 3.194 | 6.511 | 39.193 | 77.764 | 28 | 0.19 | 0.05 |
| Rb | 1 | 3.252 | 5.644 | 39.090 | 77.713 | 21 | 0.14 | 0.04 |
| Rb | 1 | 3.177 | 6.205 | 39.159 | 77.747 | 26 | 0.17 | 0.04 |
| Rb | 1 | 3.288 | 6.034 | 39.120 | 77.727 | 23 | 0.15 | 0.04 |
| Rb | 1 | 3.227 | 6.488 | 39.186 | 77.761 | 28 | 0.18 | 0.05 |
| Rb | 1 | 3.305 | 5.679 | 39.085 | 77.710 | 21 | 0.14 | 0.03 |
| Rb | 1 | 3.298 | 5.778 | 39.096 | 77.716 | 22 | 0.14 | 0.04 |
| Rb | 1 | 3.320 | 6.011 | 39.115 | 77.725 | 23 | 0.15 | 0.04 |
| Sr | 1 | 2.789 | 12.281 | 40.369 | 78.361 | 112 | 0.69 | 0.18 |
| Sr | 1 | 2.797 | 12.056 | 40.308 | 78.329 | 108 | 0.67 | 0.17 |
| Sr | 1 | 2.795 | 12.226 | 40.367 | 78.360 | 112 | 0.69 | 0.18 |
| Sr | 1 | 2.781 | 12.168 | 40.334 | 78.342 | 110 | 0.68 | 0.17 |
| Cd | 1 | 2.564 | 9.626 | 39.767 | 78.055 | 89 | 0.34 | 0.09 |
| Cd | 1 | 2.539 | 9.482 | 39.745 | 78.044 | 87 | 0.33 | 0.08 |
| Cd | 1 | 2.554 | 9.724 | 39.772 | 78.057 | 90 | 0.34 | 0.09 |
| Cd | 1 | 2.591 | 9.863 | 39.788 | 78.065 | 91 | 0.34 | 0.09 |

### Limits

As a test, six supercells were drawn from the harmonic phonons' own distribution of displacements, with zero-point motion. This is the rms force that the harmonic constants miss in them, as a share of the whole, at the first of 100, 300 and 600 K where it passes 40%. A large share need not shift an element's mean frequency much.

| T (K) | All atoms of S1114 | Cl | Ca | Rb | Sr | Cd |
| --- | --- | --- | --- | --- | --- | --- |
| 300 | 55% | 55% | 31% | 74% | 31% | 42% |

The motion is harmonic, so the peaks are symmetric. These values have no error bar of their own. In S1114 55% of the rms force at 300 K isn't harmonic, so its values at that temperature and above are rough. No separate long-range electric term is added to the phonons, so the splitting of longitudinal from transverse optical modes is missing at Γ and rough near it. The Rb–Cl shell has no clear end, as the next distance after 3.987 Å is 4.096 Å. Neutrons are strongly absorbed by natural Cd, and that absorption is left out.
